# Simulated properties of Na9CaCu9Hg6Pd2Br36, polymorph F2

The nominal charges in Na9CaCu9Hg6Pd2Br36 are Na +1, Ca +2, Cu +1, Hg +2, Pd +2 and Br -1. A structure search gave the polymorphs and their orderings their names. “The learned potential” is the interatomic potential of that search. Our DFT code, like VASP, is a plane-wave DFT code. These logs supplement a report on the compound, whose other calculations supply the inputs that aren't derived here.

F2-1, one ordering of polymorph F2, as relaxed in r²SCAN+rVV10 with no U, in fractional coordinates:
P1; a 11.890, b 12.390, c 14.100, α 105.7, β 105.5, γ 110.6
Na 0.885 0.081 0.858
Na 0.721 0.573 0.520
Na 0.382 0.567 0.843
Na 0.252 0.787 0.535
Na 0.737 0.911 0.517
Na 0.719 0.229 0.514
Na 0.888 0.730 0.849
Na 0.567 0.072 0.180
Na 0.555 0.414 0.171
Ca 0.560 0.739 0.188
Cu 0.862 0.437 0.990
Cu 0.548 0.178 0.888
Cu 0.211 0.134 0.689
Cu 0.428 0.301 0.319
Cu 0.189 0.780 0.177
Cu 0.332 0.556 0.497
Cu 0.177 0.458 0.194
Cu 0.178 0.381 0.934
Cu 0.194 0.112 0.179
Hg 0.543 0.372 0.675
Hg 0.973 0.929 0.333
Hg 0.927 0.231 0.340
Hg 0.921 0.578 0.353
Hg 0.208 0.711 0.989
Hg 0.208 0.053 0.981
Pd 0.550 0.074 0.690
Pd 0.560 0.739 0.680
Br 0.983 0.987 0.016
Br 0.769 0.139 0.683
Br 0.482 0.777 0.516
Br 0.002 0.989 0.534
Br 0.008 0.345 0.012
Br 0.780 0.472 0.683
Br 0.466 0.119 0.532
Br 0.989 0.326 0.535
Br 0.978 0.660 0.025
Br 0.787 0.818 0.687
Br 0.452 0.437 0.489
Br 0.001 0.672 0.553
Br 0.334 0.661 0.672
Br 0.124 0.799 0.335
Br 0.804 0.454 0.156
Br 0.317 0.671 0.219
Br 0.336 0.020 0.710
Br 0.137 0.148 0.338
Br 0.789 0.793 0.143
Br 0.318 0.997 0.207
Br 0.312 0.330 0.675
Br 0.128 0.479 0.350
Br 0.803 0.134 0.143
Br 0.290 0.322 0.176
Br 0.642 0.319 0.345
Br 0.421 0.489 0.018
Br 0.136 0.162 0.836
Br 0.641 0.382 0.891
Br 0.672 0.660 0.347
Br 0.462 0.817 0.019
Br 0.117 0.488 0.825
Br 0.629 0.680 0.832
Br 0.666 0.990 0.346
Br 0.464 0.161 0.025
Br 0.142 0.818 0.841
Br 0.625 0.023 0.848
Na has 5 or 6 Br at 2.84–3.09 Å; Ca has 6 Br at 2.85–2.92 Å; Cu has 3 or 4 Br at 2.36–2.64 Å; Hg has 2 to 5 Br at 2.47–2.98 Å (uncounted ones from 3.02); Pd has 4 Br at 2.47–2.50 Å.
By those neighbours, the Na polyhedra share corners and edges with one another and form a three-dimensional network; no two Ca share an anion; the Cu polyhedra share corners with one another and form sheets; the Hg polyhedra share corners with one another and form isolated groups; no two Pd share an anion. All the bonds between cations and anions together form a three-dimensional network.

A calculation below may use another cell or other axes, or relax the structure again.

## Magnetism of Na9CaCu9Hg6Pd2Br36, polymorph F2

These runs look for the magnetic ground state. They fix a Hubbard U, try several fillings of the open shells, and go on to compare spin orders where there are any to compare.

Starting structure, polymorph F2 (state F2-1), as r²SCAN+rVV10 relaxed it
atoms  volume (Å³ an atom)
63     27.207

Our DFT code, linear response in r²SCAN+U, polymorph F2, in a first state, with U in = Pd 4.0 eV, cell repeated 1×1×1
Crystal: 63 atoms, lattice volume = 1714.065 Å³
Pd (atom 55 and its equivalents): n₀ = 9.1641, χ₀ = -0.2124 eV⁻¹, χ = -0.1050 eV⁻¹, U = 4.812 eV
Pd (atom 56 and its equivalents): n₀ = 9.1387, χ₀ = -0.1988 eV⁻¹, χ = -0.1034 eV⁻¹, U = 4.638 eV

U by element, polymorph F2. The U used comes from the state before the last search, as the mean over that element's sites, and the last column is how far it moves when recalculated in that search's lowest state
element  U used (eV)  from             change (eV)
Pd       4.72         linear response  no usable value

Occupation-matrix control in r²SCAN+U, polymorph F2, Pd with 8 electrons: 12 of 12 starts converged (the shell has 10 high-spin fillings), and the lowest 10 are listed
start                               above lowest (eV an ion)  gap (eV)  moments (μB)
↑ z2 xz yz x2-y2 xy, ↓ xz yz xy     0.0000                    0.46      Pd +0.00,+0.00
↑ z2 xz yz x2-y2 xy, ↓ z2 xz xy     0.0000                    0.44      Pd +0.01,-0.00
↑ z2 xz yz x2-y2 xy, ↓ z2 yz xy     0.0000                    0.46      Pd +0.00,+0.00
↑ z2 xz yz x2-y2 xy, ↓ z2 xz yz     0.0000                    0.46      Pd +0.00,+0.00
↑ z2 xz yz x2-y2 xy, ↓ xz x2-y2 xy  0.0000                    0.46      Pd +0.00,+0.00
↑ z2 xz yz x2-y2 xy, ↓ yz x2-y2 xy  0.0000                    0.46      Pd +0.00,+0.00
↑ z2 xz yz x2-y2 xy, ↓ xz yz x2-y2  0.0000                    0.46      Pd +0.00,+0.00
↑ z2 xz yz x2-y2 xy, ↓ z2 x2-y2 xy  0.0000                    0.46      Pd +0.00,-0.00
↑ z2 xz yz x2-y2 xy, ↓ z2 xz x2-y2  0.0000                    0.46      Pd -0.00,-0.00
↑ z2 xz yz x2-y2 xy, ↓ z2 yz x2-y2  0.0000                    0.46      Pd -0.00,-0.00

Our DFT code, U-ramping in r²SCAN+U, polymorph F2 (some columns)
ramp step   1: up U = 0.0000 eV  F+E_penalty+E_count = -272437.97006582 eV  (n_scf = 24, accepted)
ramp step   2: up U = 0.2500 eV  F+E_penalty+E_count = -272437.82934168 eV  (n_scf = 10, accepted)
ramp step   3: up U = 0.5000 eV  F+E_penalty+E_count = -272437.68913456 eV  (n_scf = 10, accepted)
ramp step   4: up U = 1.0000 eV  F+E_penalty+E_count = -272437.41021201 eV  (n_scf = 11, accepted)
ramp step   5: up U = 1.5000 eV  F+E_penalty+E_count = -272437.13319181 eV  (n_scf = 11, accepted)
ramp step   6: up U = 2.2500 eV  F+E_penalty+E_count = -272436.72103940 eV  (n_scf = 12, accepted)
ramp step   7: up U = 3.0000 eV  F+E_penalty+E_count = -272436.31273906 eV  (n_scf = 12, accepted)
ramp step   8: up U = 3.7500 eV  F+E_penalty+E_count = -272435.90812783 eV  (n_scf = 12, accepted)
ramp step   9: up U = 4.5000 eV  F+E_penalty+E_count = -272435.50710629 eV  (n_scf = 12, accepted)
ramp step  10: up U = 4.7200 eV  F+E_penalty+E_count = -272435.39014704 eV  (n_scf = 10, accepted)

The routes to the ground state at that U, polymorph F2. Each is named for its start, which the run is free to leave. The fillings tried have the nominal charge's count of electrons, or one within an electron of it. Where none of them beat the state that the search began with, an element's lowest filling is that state's
route                          E (eV)         gap (eV)  moments (μB)
lowest of all                  -272435.39015  0.459     Pd +0.00,+0.00
each element's lowest filling  -272435.39015  0.459     Pd +0.00,+0.00
Our code's search              -272435.39015  0.46      Pd +0.00,+0.00
U-ramping                      -272435.39015  0.459     Pd +0.00,+0.00

### Limits

An order is the lowest only among the collinear ones that were tried, and on the one state of the open shells that they started from. Any temperature is for classical spins with fitted couplings. For an open f shell that isn't half filled, those leave out the shell's large anisotropy, and the temperature is no prediction.

## Thermal expansion and heat capacity of polymorph F2

The phonons here are calculated in the learned interatomic potential that was used for the structure search.

A harmonic crystal doesn't expand. A real one does because its frequencies change with strain, so that straining it can lower the phonons' free energy at the cost of some elastic energy. Two routes are taken. The first expands to first order about the static structure, which gives every direction. The second finds the least of the free energy over several volumes, which also gives the bulk modulus against temperature, but it keeps the static shape of the cell at each volume. Neither includes the change of frequency that the phonons' own amplitudes bring.

Polymorph F2's values are those of ordering F2-1 (P1, 63 atoms) alone. It stands for 100% of the weight at 300 K, which is its own and that of any other orderings that weren't calculated and are assigned to it. It is periodic, so disorder among the sites isn't included.

### Polymorph F2

The ordering (P1, 63 atoms) was taken from DFT and relaxed again in the learned potential, since phonons need a structure at rest in the forces that are used. Its volume went from 27.207 to 27.376 Å³ per atom, a change of 0.6%, and the furthest that an atom moved within the cell was 0.981 Å. The conventional cell is then a = 11.873, b = 12.358 and c = 14.312 Å, with α = 106.1°, β = 105.8° and γ = 110.5°.

The force constants come from moving each of the 63 atoms of the primitive cell by ±0.02 Å along three axes, in a supercell of 252 atoms whose shortest repeat is 19.9 Å. On a mesh of 6×6×6 wave vectors, which avoids Γ, the frequencies reach 7.97 THz and average 3.25 THz. The lowest is 0.09 THz, so none is imaginary.

The mesh's modes are spread as follows, per atom of the crystal. Each mode is divided among the elements by their shares of its kinetic energy.

| Frequency (THz) | All | Na | Ca | Cu | Br | Pd | Hg |
| --- | --- | --- | --- | --- | --- | --- | --- |
| 0.00 to 0.27 | 0.0035 | 0.0001 | 0.0000 | 0.0004 | 0.0019 | 0.0001 | 0.0009 |
| 0.27 to 0.53 | 0.0442 | 0.0010 | 0.0002 | 0.0040 | 0.0179 | 0.0010 | 0.0203 |
| 0.53 to 0.80 | 0.1426 | 0.0033 | 0.0004 | 0.0195 | 0.0557 | 0.0034 | 0.0603 |
| 0.80 to 1.06 | 0.2338 | 0.0055 | 0.0008 | 0.0523 | 0.1080 | 0.0054 | 0.0619 |
| 1.06 to 1.33 | 0.2206 | 0.0072 | 0.0010 | 0.0498 | 0.1206 | 0.0053 | 0.0367 |
| 1.33 to 1.59 | 0.1892 | 0.0074 | 0.0012 | 0.0494 | 0.1090 | 0.0039 | 0.0183 |
| 1.59 to 1.86 | 0.1486 | 0.0083 | 0.0009 | 0.0260 | 0.1008 | 0.0034 | 0.0092 |
| 1.86 to 2.12 | 0.1545 | 0.0078 | 0.0012 | 0.0183 | 0.1147 | 0.0022 | 0.0103 |
| 2.12 to 2.39 | 0.1345 | 0.0062 | 0.0014 | 0.0149 | 0.1056 | 0.0013 | 0.0051 |
| 2.39 to 2.66 | 0.1127 | 0.0060 | 0.0006 | 0.0120 | 0.0897 | 0.0012 | 0.0032 |
| 2.66 to 2.92 | 0.0941 | 0.0047 | 0.0006 | 0.0091 | 0.0711 | 0.0056 | 0.0031 |
| 2.92 to 3.19 | 0.0789 | 0.0060 | 0.0003 | 0.0094 | 0.0544 | 0.0065 | 0.0023 |
| 3.19 to 3.45 | 0.1165 | 0.0111 | 0.0002 | 0.0101 | 0.0815 | 0.0114 | 0.0022 |
| 3.45 to 3.72 | 0.0876 | 0.0093 | 0.0002 | 0.0114 | 0.0621 | 0.0014 | 0.0032 |
| 3.72 to 3.98 | 0.0911 | 0.0224 | 0.0004 | 0.0125 | 0.0533 | 0.0008 | 0.0017 |
| 3.98 to 4.25 | 0.1039 | 0.0380 | 0.0004 | 0.0097 | 0.0533 | 0.0005 | 0.0020 |
| 4.25 to 4.52 | 0.1479 | 0.0577 | 0.0007 | 0.0176 | 0.0678 | 0.0004 | 0.0036 |
| 4.52 to 4.78 | 0.1286 | 0.0500 | 0.0004 | 0.0117 | 0.0626 | 0.0004 | 0.0036 |
| 4.78 to 5.05 | 0.1164 | 0.0404 | 0.0006 | 0.0124 | 0.0613 | 0.0001 | 0.0016 |
| 5.05 to 5.31 | 0.1276 | 0.0312 | 0.0007 | 0.0137 | 0.0798 | 0.0001 | 0.0022 |
| 5.31 to 5.58 | 0.1258 | 0.0400 | 0.0007 | 0.0184 | 0.0628 | 0.0001 | 0.0038 |
| 5.58 to 5.84 | 0.0757 | 0.0237 | 0.0007 | 0.0096 | 0.0376 | 0.0001 | 0.0040 |
| 5.84 to 6.11 | 0.0916 | 0.0268 | 0.0023 | 0.0086 | 0.0484 | 0.0001 | 0.0054 |
| 6.11 to 6.37 | 0.0873 | 0.0117 | 0.0099 | 0.0216 | 0.0384 | 0.0001 | 0.0055 |
| 6.37 to 6.64 | 0.0256 | 0.0006 | 0.0067 | 0.0054 | 0.0106 | 0.0000 | 0.0022 |
| 6.64 to 6.91 | 0.0220 | 0.0018 | 0.0150 | 0.0005 | 0.0045 | 0.0000 | 0.0003 |
| 7.44 to 7.70 | 0.0635 | 0.0004 | 0.0000 | 0.0002 | 0.0261 | 0.0301 | 0.0065 |
| 7.70 to 7.97 | 0.0317 | 0.0002 | 0.0000 | 0.0000 | 0.0148 | 0.0101 | 0.0065 |

#### Heat capacity and entropy

With x = hν/kT, a mode adds k·x²eˣ/(eˣ − 1)² to the heat capacity, k[x/(eˣ − 1) − ln(1 − e⁻ˣ)] to the entropy, and hν/2 + kT ln(1 − e⁻ˣ) to the free energy. These are averaged over the mesh, and given per atom. The mean square frequency is 14.27 THz², which corresponds to a Debye temperature of (h/k)·√(5⟨ν²⟩/3) = 234 K.

| T (K) | Free energy (meV) | Energy (meV) | Entropy (k) | Cv (k) | Cv (J/(g K)) |
| --- | --- | --- | --- | --- | --- |
| 0 | 20.13 | 20.13 | 0.0000 | 0.0000 | 0.0000 |
| 30 | 19.53 | 21.23 | 0.6576 | 0.9889 | 0.1013 |
| 40 | 18.82 | 22.22 | 0.9863 | 1.3040 | 0.1336 |
| 50 | 17.83 | 23.46 | 1.3073 | 1.5764 | 0.1615 |
| 75 | 14.19 | 27.44 | 2.0496 | 2.0791 | 0.2130 |
| 100 | 9.07 | 32.28 | 2.6931 | 2.3825 | 0.2441 |
| 125 | 2.66 | 37.62 | 3.2461 | 2.5660 | 0.2629 |
| 150 | −4.86 | 43.28 | 3.7249 | 2.6816 | 0.2748 |
| 200 | −22.69 | 55.15 | 4.5162 | 2.8102 | 0.2880 |
| 250 | −43.56 | 67.41 | 5.1510 | 2.8750 | 0.2946 |
| 300 | −66.92 | 79.88 | 5.6787 | 2.9118 | 0.2984 |
| 350 | −92.38 | 92.48 | 6.1294 | 2.9345 | 0.3007 |
| 400 | −119.66 | 105.16 | 6.5223 | 2.9495 | 0.3022 |
| 450 | −148.52 | 117.89 | 6.8704 | 2.9599 | 0.3033 |
| 500 | −178.81 | 130.66 | 7.1826 | 2.9674 | 0.3041 |
| 600 | −243.11 | 156.28 | 7.7246 | 2.9772 | 0.3051 |
| 700 | −311.71 | 181.96 | 8.1840 | 2.9832 | 0.3057 |
| 800 | −383.99 | 207.69 | 8.5826 | 2.9871 | 0.3061 |
| 900 | −459.49 | 233.44 | 8.9346 | 2.9897 | 0.3064 |
| 1000 | −537.87 | 259.21 | 9.2497 | 2.9917 | 0.3066 |

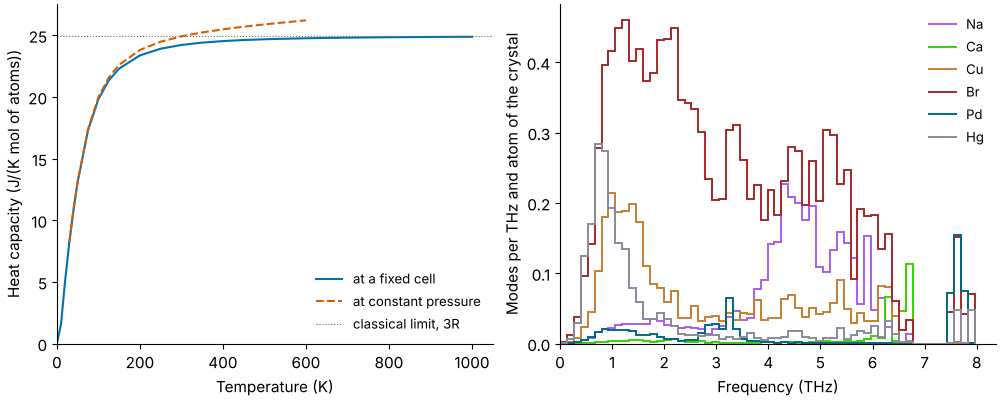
The lattice's heat capacity in F2 (left), and the density of the phonons from which it comes, divided among the elements by their shares of each mode's kinetic energy (right). The curve at constant pressure ends before the strain from warming passes 1.7% in the mean or 3% in one direction.

#### Stiffness

The cell was strained by ±0.6% in each of the six Voigt directions, with shears as engineering strains, and its atoms were relaxed each time. x, y and z are the Cartesian axes in which the conventional cell's unit vectors are a = (1.000, 0.001, −0.005), b = (−0.351, 0.936, −0.006), c = (−0.267, −0.390, 0.881). Stresses are in GPa, and positive in tension.

| Strain | xx | yy | zz | yz | xz | xy | Energy (meV/atom) | Largest shift (Å) |
| --- | --- | --- | --- | --- | --- | --- | --- | --- |
| +xx | 0.178 | 0.081 | 0.074 | 0.002 | 0.006 | 0.008 | 0.092 | 0.025 |
| −xx | −0.187 | −0.086 | −0.079 | −0.003 | −0.005 | −0.009 | 0.097 | 0.025 |
| +yy | 0.082 | 0.163 | 0.068 | −0.001 | 0.001 | −0.003 | 0.086 | 0.021 |
| −yy | −0.085 | −0.169 | −0.072 | 0.000 | −0.001 | 0.004 | 0.088 | 0.020 |
| +zz | 0.074 | 0.067 | 0.162 | −0.005 | 0.006 | 0.000 | 0.086 | 0.025 |
| −zz | −0.079 | −0.073 | −0.174 | 0.006 | −0.006 | −0.001 | 0.088 | 0.023 |
| +yz | 0.002 | −0.001 | −0.006 | 0.038 | 0.005 | 0.004 | 0.021 | 0.019 |
| −yz | −0.003 | −0.001 | 0.005 | −0.038 | −0.005 | −0.005 | 0.019 | 0.019 |
| +xz | 0.004 | 0.000 | 0.005 | 0.005 | 0.048 | −0.003 | 0.026 | 0.017 |
| −xz | −0.006 | −0.001 | −0.007 | −0.005 | −0.048 | 0.003 | 0.025 | 0.017 |
| +xy | 0.009 | −0.004 | 0.000 | 0.004 | −0.003 | 0.043 | 0.024 | 0.016 |
| −xy | −0.009 | 0.004 | −0.001 | −0.004 | 0.003 | −0.043 | 0.024 | 0.017 |

Each column of the stiffness is the difference between two such stresses over 0.012. So C₁₁ = (0.178 − (−0.187))/0.012 = 30.5 GPa. Making the matrix symmetric and giving it the relaxed structure's symmetry changes no entry by more than 0.1 GPa.

| C (GPa) | xx | yy | zz | yz | xz | xy |
| --- | --- | --- | --- | --- | --- | --- |
| xx | 30.5 | 13.9 | 12.7 | 0.4 | 0.9 | 1.5 |
| yy | 13.9 | 27.6 | 11.7 | 0.0 | 0.1 | −0.6 |
| zz | 12.7 | 11.7 | 28.0 | −0.9 | 1.0 | 0.1 |
| yz | 0.4 | 0.0 | −0.9 | 6.3 | 0.9 | 0.7 |
| xz | 0.9 | 0.1 | 1.0 | 0.9 | 8.0 | −0.5 |
| xy | 1.5 | −0.6 | 0.1 | 0.7 | −0.5 | 7.2 |

Its least eigenvalue is 5.4 GPa, so it resists every strain. Its inverse is the compliance S, and one over the sum of S's upper left nine entries is the static bulk modulus under even pressure, 17.9 GPa.

#### Grüneisen parameters

The force constants were calculated again in each of the twelve strained cells. A mode with eigenvector e and angular frequency ω then has γᵢ = −⟨e|∂D/∂εᵢ|e⟩/(2ω²) = −∂ln ω/∂εᵢ, where D is the dynamical matrix, and its volume parameter is the mean of γ along x, y and z. The optical modes at Γ are these. Modes within 0.005 THz share their mean. No separate long-range electric term is added to the phonons, so the splitting of longitudinal from transverse optical modes is missing at Γ and rough near it.

| Mode | THz | Mostly | γ xx | γ yy | γ zz | γ volume |
| --- | --- | --- | --- | --- | --- | --- |
| 4 | 0.43 | Hg 59% | 1.83 | 1.96 | 1.03 | 1.61 |
| 5 | 0.55 | Hg 76% | 1.02 | 0.01 | −0.46 | 0.19 |
| 6 | 0.63 | Hg 50% | 0.72 | 1.49 | 1.02 | 1.08 |
| 7 | 0.69 | Hg 52% | −0.06 | 3.36 | 1.44 | 1.58 |
| 8 | 0.71 | Hg 50% | 0.93 | 0.88 | 0.59 | 0.80 |
| 9 | 0.73 | Br 49% | 1.07 | 0.52 | 1.59 | 1.06 |
| 10 | 0.74 | Hg 39% | 0.10 | 1.03 | 0.55 | 0.56 |
| 11 | 0.77 | Hg 41% | 1.77 | 1.70 | 0.71 | 1.39 |
| 12 | 0.79 | Hg 38% | 0.15 | 1.74 | 1.47 | 1.12 |
| 13 | 0.81 | Br 51% | −0.05 | 1.31 | 0.83 | 0.70 |
| 14 | 0.83 | Br 63% | 1.32 | 0.38 | 0.09 | 0.60 |
| 15 | 0.84 | Br 38% | 0.36 | 1.25 | 1.05 | 0.89 |
| 16 | 0.86 | Br 47% | 0.41 | 1.31 | 1.17 | 0.96 |
| 17 | 0.87 | Br 40% | 0.06 | 1.35 | 0.68 | 0.70 |
| 18 | 0.89 | Br 49% | 1.11 | 1.26 | 1.54 | 1.31 |
| 19 | 0.91 | Br 49% | 0.50 | 0.89 | 0.91 | 0.77 |
| 20 | 0.92 | Br 46% | 1.41 | 1.44 | 0.67 | 1.18 |
| 21 | 0.94 | Br 48% | 0.19 | 0.64 | 0.62 | 0.48 |
| 22 | 0.96 | Cu 53% | 0.18 | −0.32 | 1.30 | 0.39 |
| 23 | 0.99 | Br 45% | 0.59 | 1.59 | 0.74 | 0.97 |
| 24 | 1.00 | Br 55% | 0.95 | 2.05 | 0.78 | 1.26 |
| 25 | 1.01 | Br 40% | 0.60 | 0.42 | 0.38 | 0.47 |
| 26 | 1.04 | Br 44% | 0.08 | 0.28 | 0.30 | 0.22 |
| 27 | 1.06 | Br 55% | −0.60 | 1.23 | 1.17 | 0.60 |
| 28 | 1.08 | Br 57% | 1.14 | 1.32 | 0.98 | 1.15 |
| 29 | 1.10 | Br 58% | 0.15 | 0.95 | 0.99 | 0.70 |
| 30 | 1.12 | Br 39% | 1.03 | 1.21 | 1.76 | 1.33 |
| 31 | 1.13 | Br 55% | 0.32 | 0.70 | 0.69 | 0.57 |
| 32 | 1.16 | Br 52% | 0.46 | 1.27 | 0.87 | 0.86 |
| 33 | 1.17 | Br 47% | 0.88 | 0.32 | 0.95 | 0.72 |
| 34 | 1.19 | Br 57% | 0.95 | 1.49 | 1.83 | 1.42 |
| 35 | 1.21 | Br 53% | 0.85 | 1.52 | 1.21 | 1.19 |
| 36 | 1.22 | Br 51% | 0.90 | 1.29 | 1.80 | 1.33 |
| 37 | 1.25 | Br 64% | 0.64 | 1.25 | 0.94 | 0.94 |
| 38 | 1.28 | Br 61% | 0.91 | 0.83 | 0.49 | 0.74 |
| 39 | 1.30 | Br 58% | 0.62 | 1.28 | 1.44 | 1.12 |
| 40 | 1.31 | Br 57% | 0.60 | 0.91 | 1.02 | 0.84 |
| 41 | 1.35 | Br 66% | 1.10 | 1.44 | 1.75 | 1.43 |
| 42 | 1.36 | Br 54% | 0.73 | 1.26 | 1.46 | 1.15 |
| 43 | 1.37 | Br 61% | 0.52 | 0.94 | 1.09 | 0.85 |
| 44 | 1.38 | Br 55% | 0.65 | 0.59 | 1.02 | 0.75 |
| 45 | 1.40 | Br 60% | 0.32 | 0.74 | 0.93 | 0.66 |
| 46 | 1.41 | Br 47% | 1.34 | 0.75 | 1.50 | 1.20 |
| 47 | 1.43 | Br 50% | 0.83 | 0.66 | 1.81 | 1.10 |
| 48 | 1.47 | Br 48% | −0.44 | 0.48 | 0.55 | 0.20 |
| 49 | 1.48 | Br 71% | 0.63 | 1.84 | 0.30 | 0.92 |
| 50 | 1.51 | Br 59% | 0.10 | 1.03 | 0.77 | 0.63 |
| 51 | 1.53 | Br 64% | 0.44 | 1.17 | 0.33 | 0.64 |
| 52 | 1.58 | Br 68% | 1.19 | 0.89 | 1.07 | 1.05 |
| 53 | 1.58 | Br 66% | 1.19 | 0.89 | 1.07 | 1.05 |
| 54 | 1.61 | Br 62% | 0.38 | 1.03 | 0.95 | 0.79 |
| 55 | 1.62 | Br 69% | 1.02 | 1.30 | 0.20 | 0.84 |
| 56 | 1.65 | Br 63% | 0.88 | 0.97 | 0.72 | 0.86 |
| 57 | 1.70 | Br 65% | 1.14 | 0.89 | 0.90 | 0.98 |
| 58 | 1.73 | Br 69% | 0.79 | 1.66 | 0.72 | 1.06 |
| 59 | 1.74 | Br 69% | 0.84 | 1.54 | 0.74 | 1.04 |
| 60 | 1.80 | Br 67% | 1.26 | 1.35 | 0.78 | 1.13 |
| 61 | 1.84 | Br 64% | 1.40 | 1.16 | 1.22 | 1.26 |
| 62 | 1.86 | Br 72% | 0.74 | 1.02 | 0.97 | 0.91 |
| 63 | 1.87 | Br 67% | 1.16 | 1.37 | 0.80 | 1.11 |
| 64 | 1.92 | Br 75% | 1.13 | 1.33 | 0.78 | 1.08 |
| 65 | 1.93 | Br 76% | 1.09 | 1.42 | 1.06 | 1.19 |
| 66 | 1.98 | Br 69% | 0.81 | 0.89 | 0.91 | 0.87 |
| 67 | 2.00 | Br 81% | 1.11 | 1.37 | 0.90 | 1.13 |
| 68 | 2.01 | Br 73% | 0.65 | 1.64 | 1.41 | 1.24 |
| 69 | 2.04 | Br 71% | 1.61 | 1.11 | 0.74 | 1.15 |
| 70 | 2.04 | Br 74% | 1.61 | 1.11 | 0.74 | 1.15 |
| 71 | 2.09 | Br 75% | 0.94 | 1.16 | 1.04 | 1.05 |
| 72 | 2.12 | Br 80% | 1.41 | 1.64 | 1.52 | 1.52 |
| 73 | 2.15 | Br 70% | 0.59 | 0.90 | 1.59 | 1.03 |
| 74 | 2.17 | Br 79% | 1.13 | 0.92 | 1.12 | 1.06 |
| 75 | 2.18 | Br 85% | 1.56 | 1.32 | 1.02 | 1.30 |
| 76 | 2.22 | Br 77% | 1.10 | 1.24 | 1.50 | 1.28 |
| 77 | 2.24 | Br 80% | 1.27 | 1.15 | 0.96 | 1.13 |
| 78 | 2.29 | Br 79% | 0.74 | 1.51 | 1.48 | 1.24 |
| 79 | 2.31 | Br 84% | 1.14 | 1.61 | 1.71 | 1.49 |
| 80 | 2.35 | Br 83% | 1.34 | 1.08 | 0.83 | 1.09 |
| 81 | 2.44 | Br 78% | 0.84 | 1.45 | 1.33 | 1.21 |
| 82 | 2.46 | Br 80% | 1.37 | 1.64 | 1.39 | 1.47 |
| 83 | 2.48 | Br 84% | 1.30 | 1.42 | 1.03 | 1.25 |
| 84 | 2.52 | Br 73% | 1.33 | 1.61 | 1.73 | 1.55 |
| 85 | 2.54 | Br 77% | 0.97 | 1.41 | 1.51 | 1.30 |
| 86 | 2.63 | Br 80% | 1.29 | 1.15 | 1.00 | 1.15 |
| 87 | 2.64 | Br 80% | 1.43 | 1.55 | 1.59 | 1.52 |
| 88 | 2.68 | Br 81% | 0.83 | 1.80 | 1.48 | 1.37 |
| 89 | 2.72 | Br 76% | 0.98 | 1.25 | 1.30 | 1.17 |
| 90 | 2.77 | Br 82% | 1.20 | 1.14 | 0.82 | 1.05 |
| 91 | 2.80 | Br 77% | 1.07 | 1.07 | 0.67 | 0.94 |
| 92 | 2.83 | Br 70% | 0.95 | 1.27 | 1.30 | 1.18 |
| 93 | 2.88 | Br 72% | 1.11 | 0.97 | 0.80 | 0.96 |
| 94 | 2.93 | Br 69% | 1.51 | 1.14 | 1.80 | 1.48 |
| 95 | 3.00 | Br 55% | 1.42 | 0.72 | 1.04 | 1.06 |
| 96 | 3.03 | Br 82% | 0.86 | 1.73 | 1.50 | 1.36 |
| 97 | 3.13 | Br 71% | 0.66 | 0.84 | 0.95 | 0.82 |
| 98 | 3.16 | Br 80% | 1.23 | 0.77 | 0.83 | 0.94 |
| 99 | 3.17 | Br 61% | 1.23 | 0.77 | 0.83 | 0.94 |
| 100 | 3.23 | Br 64% | 1.48 | 1.17 | 1.31 | 1.32 |
| 101 | 3.24 | Br 67% | 0.71 | 0.77 | 0.92 | 0.80 |
| 102 | 3.28 | Br 58% | 0.83 | 0.59 | 0.67 | 0.70 |
| 103 | 3.33 | Br 74% | 1.54 | 0.93 | 0.95 | 1.14 |
| 104 | 3.38 | Br 81% | 0.67 | 0.66 | 0.62 | 0.65 |
| 105 | 3.41 | Br 68% | 1.15 | 0.70 | 0.80 | 0.88 |
| 106 | 3.44 | Br 79% | 0.97 | 1.12 | 0.97 | 1.02 |
| 107 | 3.48 | Br 71% | 1.22 | 1.06 | 1.03 | 1.10 |
| 108 | 3.51 | Br 71% | 1.12 | 1.00 | 0.77 | 0.96 |
| 109 | 3.61 | Br 66% | 0.94 | 0.86 | 0.74 | 0.85 |
| 110 | 3.68 | Br 71% | 1.32 | 0.86 | 0.86 | 1.01 |
| 111 | 3.70 | Br 65% | 1.28 | 1.56 | 1.17 | 1.34 |
| 112 | 3.75 | Br 68% | 1.83 | 0.71 | 1.11 | 1.22 |
| 113 | 3.76 | Na 62% | 0.82 | 2.03 | 2.57 | 1.81 |
| 114 | 3.82 | Br 67% | 1.25 | 0.93 | 0.92 | 1.03 |
| 115 | 3.85 | Br 63% | 1.48 | 1.09 | 1.50 | 1.36 |
| 116 | 3.93 | Br 59% | 1.15 | 1.18 | 1.21 | 1.18 |
| 117 | 3.98 | Br 55% | 1.20 | 1.09 | 1.49 | 1.26 |
| 118 | 4.02 | Br 56% | 0.85 | 1.31 | 1.47 | 1.21 |
| 119 | 4.05 | Br 54% | 1.57 | 1.30 | 1.35 | 1.41 |
| 120 | 4.07 | Br 61% | 1.37 | 1.41 | 1.78 | 1.52 |
| 121 | 4.16 | Br 58% | 1.17 | 1.34 | 1.28 | 1.26 |
| 122 | 4.18 | Br 54% | 1.07 | 1.13 | 1.38 | 1.19 |
| 123 | 4.20 | Br 47% | 0.78 | 1.83 | 1.93 | 1.52 |
| 124 | 4.22 | Br 49% | 1.27 | 1.39 | 1.56 | 1.40 |
| 125 | 4.28 | Na 52% | 1.31 | 1.69 | 2.30 | 1.76 |
| 126 | 4.30 | Na 46% | 1.42 | 1.24 | 2.12 | 1.59 |
| 127 | 4.33 | Na 50% | 1.58 | 1.18 | 1.44 | 1.40 |
| 128 | 4.36 | Na 48% | 1.42 | 1.62 | 1.60 | 1.54 |
| 129 | 4.39 | Br 46% | 1.10 | 1.40 | 1.75 | 1.42 |
| 130 | 4.42 | Br 53% | 1.07 | 1.48 | 1.44 | 1.33 |
| 131 | 4.44 | Na 52% | 1.17 | 1.48 | 1.68 | 1.44 |
| 132 | 4.47 | Br 46% | 1.23 | 1.45 | 1.23 | 1.30 |
| 133 | 4.50 | Br 57% | 0.98 | 1.10 | 1.10 | 1.06 |
| 134 | 4.53 | Na 53% | 0.88 | 1.66 | 1.53 | 1.36 |
| 135 | 4.54 | Br 57% | 1.05 | 1.08 | 1.39 | 1.17 |
| 136 | 4.59 | Br 59% | 1.01 | 1.01 | 1.33 | 1.12 |
| 137 | 4.61 | Br 46% | 1.00 | 1.68 | 1.49 | 1.39 |
| 138 | 4.62 | Br 67% | 1.42 | 0.78 | 0.91 | 1.03 |
| 139 | 4.68 | Br 43% | 1.02 | 1.47 | 1.68 | 1.39 |
| 140 | 4.75 | Na 50% | 2.04 | 1.68 | 1.83 | 1.85 |
| 141 | 4.77 | Br 49% | 1.11 | 1.38 | 1.15 | 1.21 |
| 142 | 4.81 | Na 53% | 1.46 | 1.25 | 1.14 | 1.28 |
| 143 | 4.85 | Na 58% | 1.68 | 1.93 | 2.05 | 1.88 |
| 144 | 4.88 | Br 62% | 0.70 | 1.22 | 1.04 | 0.99 |
| 145 | 4.90 | Na 45% | 1.57 | 1.65 | 1.55 | 1.59 |
| 146 | 4.93 | Br 51% | 1.33 | 1.10 | 0.99 | 1.14 |
| 147 | 4.93 | Br 65% | 0.58 | 0.85 | 0.79 | 0.74 |
| 148 | 4.98 | Br 66% | 1.32 | 0.76 | 0.84 | 0.97 |
| 149 | 5.08 | Br 84% | 0.40 | 0.56 | 0.59 | 0.52 |
| 150 | 5.11 | Br 85% | 0.59 | 0.45 | 0.55 | 0.53 |
| 151 | 5.15 | Br 46% | 1.85 | 1.41 | 0.58 | 1.28 |
| 152 | 5.18 | Br 56% | 1.56 | 1.22 | 0.42 | 1.07 |
| 153 | 5.22 | Br 64% | 1.12 | 0.94 | 0.71 | 0.92 |
| 154 | 5.23 | Br 80% | 0.79 | 0.69 | 0.48 | 0.65 |
| 155 | 5.27 | Br 47% | 1.26 | 1.56 | 0.80 | 1.21 |
| 156 | 5.28 | Br 53% | 1.26 | 1.01 | 0.95 | 1.07 |
| 157 | 5.34 | Br 47% | 1.64 | 0.86 | 0.56 | 1.02 |
| 158 | 5.34 | Br 48% | 1.64 | 0.86 | 0.56 | 1.02 |
| 159 | 5.36 | Br 43% | 1.72 | 1.12 | 0.68 | 1.17 |
| 160 | 5.41 | Na 51% | 1.89 | 1.59 | 1.20 | 1.56 |
| 161 | 5.43 | Br 45% | 1.41 | 1.54 | 0.73 | 1.23 |
| 162 | 5.50 | Br 56% | 1.33 | 0.89 | 1.08 | 1.10 |
| 163 | 5.53 | Br 84% | 0.78 | 0.42 | 0.50 | 0.57 |
| 164 | 5.55 | Na 52% | 2.42 | 1.26 | 0.96 | 1.55 |
| 165 | 5.65 | Br 40% | 2.15 | 0.93 | 0.67 | 1.25 |
| 166 | 5.65 | Na 66% | 2.54 | 1.34 | 0.97 | 1.62 |
| 167 | 5.71 | Br 51% | 1.61 | 0.59 | 0.69 | 0.97 |
| 168 | 5.81 | Br 58% | 1.38 | 0.42 | 0.41 | 0.74 |
| 169 | 5.84 | Br 75% | 0.70 | 0.45 | 1.00 | 0.72 |
| 170 | 5.87 | Br 55% | 1.88 | 1.06 | 1.17 | 1.37 |
| 171 | 5.90 | Br 46% | 1.50 | 0.61 | 0.58 | 0.89 |
| 172 | 5.95 | Na 57% | 1.99 | 0.83 | 0.60 | 1.14 |
| 173 | 6.01 | Br 71% | 0.42 | 0.39 | 0.88 | 0.56 |
| 174 | 6.04 | Br 65% | 0.70 | 0.60 | 0.87 | 0.72 |
| 175 | 6.11 | Br 45% | 1.55 | 0.90 | 0.41 | 0.95 |
| 176 | 6.14 | Br 52% | 1.29 | 0.97 | 0.84 | 1.03 |
| 177 | 6.15 | Br 40% | 1.29 | 0.97 | 0.84 | 1.03 |
| 178 | 6.28 | Ca 54% | 0.80 | 0.50 | 0.83 | 0.71 |
| 179 | 6.29 | Br 53% | 0.12 | 0.51 | 0.40 | 0.35 |
| 180 | 6.33 | Br 52% | 0.24 | 0.59 | −0.03 | 0.27 |
| 181 | 6.40 | Br 50% | 0.14 | 0.74 | −0.34 | 0.18 |
| 182 | 6.59 | Ca 64% | 1.50 | 0.86 | 0.27 | 0.87 |
| 183 | 6.68 | Ca 72% | 0.29 | 0.86 | 0.95 | 0.70 |
| 184 | 7.48 | Pd 62% | 0.82 | 0.14 | 0.10 | 0.35 |
| 185 | 7.60 | Br 43% | 0.02 | 0.06 | 0.21 | 0.10 |
| 186 | 7.62 | Pd 63% | 0.23 | 0.14 | 0.06 | 0.14 |
| 187 | 7.66 | Br 49% | −0.04 | 0.01 | 0.39 | 0.12 |
| 188 | 7.72 | Pd 63% | 0.14 | 0.13 | 0.30 | 0.19 |
| 189 | 7.95 | Br 59% | −0.70 | −0.17 | 0.70 | −0.06 |

Over the whole mesh, with the branches numbered by frequency at each wave vector:

| Branch | Range (THz) | Mean γ | Its standard deviation | Heat capacity at 300 K (k) | Mostly |
| --- | --- | --- | --- | --- | --- |
| 1 | 0.09 to 0.52 | 1.46 | 0.47 | 0.990 | Br 45% |
| 2 | 0.15 to 0.54 | 1.24 | 0.39 | 1.000 | Br 44% |
| 3 | 0.23 to 0.57 | 1.34 | 0.52 | 0.999 | Hg 49% |
| 4 | 0.44 to 0.60 | 1.11 | 0.37 | 0.999 | Hg 51% |
| 5 | 0.54 to 0.64 | 1.24 | 0.39 | 0.999 | Hg 45% |
| 6 | 0.58 to 0.68 | 1.24 | 0.30 | 0.999 | Hg 43% |
| 7 | 0.63 to 0.71 | 1.15 | 0.29 | 0.999 | Hg 43% |
| 8 | 0.67 to 0.73 | 1.14 | 0.29 | 0.999 | Hg 45% |
| 9 | 0.69 to 0.75 | 1.13 | 0.32 | 0.999 | Hg 41% |
| 10 | 0.71 to 0.77 | 1.10 | 0.30 | 0.999 | Br 40% |
| 11 | 0.74 to 0.79 | 1.10 | 0.28 | 0.999 | Br 40% |
| 12 | 0.75 to 0.81 | 1.00 | 0.24 | 0.999 | Br 40% |
| 13 | 0.79 to 0.83 | 1.13 | 0.24 | 0.999 | Br 42% |
| 14 | 0.81 to 0.84 | 1.10 | 0.24 | 0.999 | Br 42% |
| 15 | 0.83 to 0.87 | 1.04 | 0.29 | 0.998 | Br 44% |
| 16 | 0.84 to 0.88 | 0.89 | 0.26 | 0.998 | Br 46% |
| 17 | 0.86 to 0.90 | 0.90 | 0.20 | 0.998 | Br 45% |
| 18 | 0.88 to 0.91 | 0.85 | 0.20 | 0.998 | Br 46% |
| 19 | 0.90 to 0.93 | 0.82 | 0.21 | 0.998 | Br 46% |
| 20 | 0.91 to 0.95 | 0.83 | 0.21 | 0.998 | Br 46% |
| 21 | 0.93 to 0.96 | 0.96 | 0.23 | 0.998 | Br 48% |
| 22 | 0.95 to 0.98 | 0.84 | 0.23 | 0.998 | Br 47% |
| 23 | 0.96 to 1.00 | 0.84 | 0.20 | 0.998 | Br 48% |
| 24 | 0.98 to 1.02 | 0.78 | 0.28 | 0.998 | Br 47% |
| 25 | 1.00 to 1.05 | 0.73 | 0.25 | 0.998 | Br 47% |
| 26 | 1.02 to 1.06 | 0.77 | 0.22 | 0.998 | Br 50% |
| 27 | 1.04 to 1.08 | 0.82 | 0.24 | 0.998 | Br 52% |
| 28 | 1.06 to 1.10 | 0.84 | 0.20 | 0.998 | Br 53% |
| 29 | 1.08 to 1.12 | 0.86 | 0.20 | 0.997 | Br 55% |
| 30 | 1.10 to 1.14 | 0.92 | 0.23 | 0.997 | Br 55% |
| 31 | 1.12 to 1.16 | 0.97 | 0.21 | 0.997 | Br 54% |
| 32 | 1.14 to 1.17 | 0.92 | 0.19 | 0.997 | Br 55% |
| 33 | 1.15 to 1.19 | 0.97 | 0.17 | 0.997 | Br 54% |
| 34 | 1.17 to 1.20 | 0.93 | 0.21 | 0.997 | Br 54% |
| 35 | 1.19 to 1.23 | 0.94 | 0.22 | 0.997 | Br 53% |
| 36 | 1.21 to 1.24 | 0.95 | 0.20 | 0.997 | Br 54% |
| 37 | 1.23 to 1.26 | 0.98 | 0.16 | 0.997 | Br 54% |
| 38 | 1.25 to 1.28 | 0.96 | 0.17 | 0.997 | Br 56% |
| 39 | 1.27 to 1.31 | 0.99 | 0.17 | 0.996 | Br 57% |
| 40 | 1.29 to 1.33 | 0.97 | 0.16 | 0.996 | Br 56% |
| 41 | 1.30 to 1.35 | 0.92 | 0.17 | 0.996 | Br 56% |
| 42 | 1.33 to 1.37 | 0.86 | 0.17 | 0.996 | Br 54% |
| 43 | 1.35 to 1.39 | 0.81 | 0.15 | 0.996 | Br 54% |
| 44 | 1.37 to 1.41 | 0.87 | 0.17 | 0.996 | Br 55% |
| 45 | 1.40 to 1.43 | 0.82 | 0.17 | 0.996 | Br 54% |
| 46 | 1.42 to 1.46 | 0.82 | 0.16 | 0.996 | Br 56% |
| 47 | 1.43 to 1.48 | 0.78 | 0.19 | 0.995 | Br 57% |
| 48 | 1.46 to 1.51 | 0.72 | 0.21 | 0.995 | Br 57% |
| 49 | 1.48 to 1.52 | 0.76 | 0.14 | 0.995 | Br 58% |
| 50 | 1.50 to 1.54 | 0.78 | 0.14 | 0.995 | Br 62% |
| 51 | 1.52 to 1.56 | 0.85 | 0.15 | 0.995 | Br 62% |
| 52 | 1.54 to 1.59 | 0.87 | 0.15 | 0.995 | Br 63% |
| 53 | 1.57 to 1.62 | 0.86 | 0.15 | 0.995 | Br 61% |
| 54 | 1.59 to 1.65 | 0.92 | 0.12 | 0.994 | Br 63% |
| 55 | 1.63 to 1.67 | 0.94 | 0.12 | 0.994 | Br 66% |
| 56 | 1.66 to 1.70 | 1.01 | 0.10 | 0.994 | Br 68% |
| 57 | 1.68 to 1.73 | 1.02 | 0.11 | 0.994 | Br 69% |
| 58 | 1.71 to 1.76 | 1.05 | 0.10 | 0.994 | Br 70% |
| 59 | 1.73 to 1.78 | 1.05 | 0.10 | 0.993 | Br 69% |
| 60 | 1.76 to 1.80 | 1.07 | 0.11 | 0.993 | Br 69% |
| 61 | 1.79 to 1.85 | 1.05 | 0.11 | 0.993 | Br 69% |
| 62 | 1.82 to 1.87 | 1.02 | 0.11 | 0.993 | Br 70% |
| 63 | 1.85 to 1.90 | 1.07 | 0.11 | 0.993 | Br 70% |
| 64 | 1.87 to 1.93 | 1.06 | 0.12 | 0.992 | Br 72% |
| 65 | 1.89 to 1.95 | 1.06 | 0.15 | 0.992 | Br 72% |
| 66 | 1.92 to 1.98 | 1.09 | 0.12 | 0.992 | Br 73% |
| 67 | 1.96 to 2.01 | 1.12 | 0.11 | 0.992 | Br 74% |
| 68 | 1.99 to 2.04 | 1.13 | 0.13 | 0.991 | Br 75% |
| 69 | 2.01 to 2.06 | 1.14 | 0.10 | 0.991 | Br 76% |
| 70 | 2.04 to 2.08 | 1.16 | 0.12 | 0.991 | Br 77% |
| 71 | 2.07 to 2.11 | 1.15 | 0.13 | 0.991 | Br 78% |
| 72 | 2.10 to 2.15 | 1.16 | 0.12 | 0.990 | Br 79% |
| 73 | 2.12 to 2.17 | 1.16 | 0.10 | 0.990 | Br 78% |
| 74 | 2.14 to 2.19 | 1.14 | 0.12 | 0.990 | Br 76% |
| 75 | 2.16 to 2.23 | 1.17 | 0.12 | 0.990 | Br 75% |
| 76 | 2.20 to 2.25 | 1.14 | 0.12 | 0.989 | Br 76% |
| 77 | 2.23 to 2.28 | 1.25 | 0.12 | 0.989 | Br 79% |
| 78 | 2.26 to 2.32 | 1.32 | 0.11 | 0.989 | Br 80% |
| 79 | 2.29 to 2.34 | 1.31 | 0.07 | 0.989 | Br 82% |
| 80 | 2.33 to 2.38 | 1.37 | 0.09 | 0.988 | Br 82% |
| 81 | 2.38 to 2.43 | 1.30 | 0.13 | 0.988 | Br 82% |
| 82 | 2.41 to 2.47 | 1.27 | 0.09 | 0.987 | Br 81% |
| 83 | 2.45 to 2.50 | 1.30 | 0.08 | 0.987 | Br 82% |
| 84 | 2.49 to 2.54 | 1.38 | 0.17 | 0.987 | Br 79% |
| 85 | 2.54 to 2.56 | 1.63 | 0.20 | 0.986 | Br 73% |
| 86 | 2.55 to 2.63 | 1.40 | 0.15 | 0.986 | Br 81% |
| 87 | 2.61 to 2.65 | 1.16 | 0.12 | 0.985 | Br 79% |
| 88 | 2.64 to 2.71 | 1.22 | 0.09 | 0.985 | Br 80% |
| 89 | 2.66 to 2.76 | 1.14 | 0.14 | 0.984 | Br 81% |
| 90 | 2.71 to 2.79 | 1.10 | 0.10 | 0.984 | Br 78% |
| 91 | 2.75 to 2.81 | 1.08 | 0.13 | 0.984 | Br 75% |
| 92 | 2.81 to 2.85 | 1.17 | 0.08 | 0.983 | Br 73% |
| 93 | 2.85 to 2.92 | 1.01 | 0.08 | 0.982 | Br 69% |
| 94 | 2.90 to 2.98 | 1.41 | 0.09 | 0.982 | Br 66% |
| 95 | 2.96 to 3.01 | 1.19 | 0.08 | 0.981 | Br 64% |
| 96 | 3.01 to 3.08 | 1.23 | 0.10 | 0.980 | Br 72% |
| 97 | 3.11 to 3.13 | 0.91 | 0.09 | 0.979 | Br 70% |
| 98 | 3.13 to 3.20 | 1.11 | 0.19 | 0.979 | Br 71% |
| 99 | 3.17 to 3.22 | 0.77 | 0.13 | 0.978 | Br 66% |
| 100 | 3.21 to 3.25 | 1.00 | 0.15 | 0.978 | Br 68% |
| 101 | 3.24 to 3.29 | 0.85 | 0.13 | 0.978 | Br 68% |
| 102 | 3.28 to 3.33 | 0.70 | 0.14 | 0.977 | Br 61% |
| 103 | 3.31 to 3.37 | 1.04 | 0.19 | 0.977 | Br 72% |
| 104 | 3.34 to 3.39 | 0.97 | 0.20 | 0.976 | Br 76% |
| 105 | 3.39 to 3.43 | 0.99 | 0.09 | 0.976 | Br 75% |
| 106 | 3.43 to 3.47 | 1.01 | 0.16 | 0.975 | Br 75% |
| 107 | 3.47 to 3.50 | 0.94 | 0.13 | 0.974 | Br 75% |
| 108 | 3.50 to 3.55 | 1.13 | 0.15 | 0.974 | Br 72% |
| 109 | 3.55 to 3.63 | 0.85 | 0.05 | 0.973 | Br 71% |
| 110 | 3.61 to 3.70 | 1.04 | 0.12 | 0.972 | Br 70% |
| 111 | 3.67 to 3.73 | 1.17 | 0.11 | 0.971 | Br 63% |
| 112 | 3.72 to 3.76 | 1.46 | 0.08 | 0.971 | Br 62% |
| 113 | 3.76 to 3.81 | 1.40 | 0.14 | 0.970 | Br 55% |
| 114 | 3.81 to 3.86 | 1.20 | 0.10 | 0.969 | Br 63% |
| 115 | 3.84 to 3.92 | 1.35 | 0.16 | 0.969 | Br 55% |
| 116 | 3.92 to 3.96 | 1.25 | 0.08 | 0.968 | Br 57% |
| 117 | 3.96 to 4.01 | 1.26 | 0.10 | 0.967 | Br 59% |
| 118 | 3.99 to 4.05 | 1.39 | 0.13 | 0.966 | Br 52% |
| 119 | 4.04 to 4.09 | 1.43 | 0.10 | 0.966 | Br 51% |
| 120 | 4.06 to 4.12 | 1.36 | 0.09 | 0.965 | Br 57% |
| 121 | 4.11 to 4.17 | 1.33 | 0.10 | 0.964 | Br 53% |
| 122 | 4.13 to 4.20 | 1.33 | 0.13 | 0.964 | Br 52% |
| 123 | 4.19 to 4.24 | 1.60 | 0.08 | 0.963 | Na 47% |
| 124 | 4.23 to 4.28 | 1.46 | 0.08 | 0.962 | Br 44% |
| 125 | 4.27 to 4.30 | 1.38 | 0.13 | 0.962 | Na 43% |
| 126 | 4.29 to 4.34 | 1.42 | 0.14 | 0.961 | Na 44% |
| 127 | 4.33 to 4.37 | 1.43 | 0.11 | 0.961 | Br 45% |
| 128 | 4.35 to 4.39 | 1.45 | 0.10 | 0.960 | Br 44% |
| 129 | 4.38 to 4.42 | 1.41 | 0.11 | 0.960 | Br 46% |
| 130 | 4.40 to 4.45 | 1.32 | 0.13 | 0.959 | Br 48% |
| 131 | 4.43 to 4.47 | 1.28 | 0.15 | 0.959 | Br 49% |
| 132 | 4.46 to 4.51 | 1.21 | 0.12 | 0.958 | Br 50% |
| 133 | 4.48 to 4.55 | 1.20 | 0.12 | 0.958 | Br 51% |
| 134 | 4.52 to 4.57 | 1.29 | 0.08 | 0.957 | Br 48% |
| 135 | 4.55 to 4.59 | 1.34 | 0.09 | 0.957 | Br 46% |
| 136 | 4.57 to 4.63 | 1.23 | 0.09 | 0.956 | Br 52% |
| 137 | 4.61 to 4.66 | 1.22 | 0.13 | 0.955 | Br 54% |
| 138 | 4.62 to 4.69 | 1.31 | 0.19 | 0.955 | Br 50% |
| 139 | 4.67 to 4.75 | 1.44 | 0.12 | 0.954 | Na 47% |
| 140 | 4.71 to 4.78 | 1.40 | 0.15 | 0.953 | Br 47% |
| 141 | 4.76 to 4.80 | 1.29 | 0.11 | 0.953 | Br 50% |
| 142 | 4.80 to 4.83 | 1.28 | 0.13 | 0.952 | Br 46% |
| 143 | 4.82 to 4.86 | 1.40 | 0.20 | 0.951 | Br 47% |
| 144 | 4.85 to 4.88 | 1.21 | 0.16 | 0.951 | Br 54% |
| 145 | 4.86 to 4.92 | 1.17 | 0.12 | 0.950 | Br 53% |
| 146 | 4.90 to 4.95 | 1.08 | 0.12 | 0.950 | Br 55% |
| 147 | 4.93 to 5.00 | 1.09 | 0.12 | 0.949 | Br 57% |
| 148 | 4.97 to 5.03 | 1.17 | 0.13 | 0.948 | Br 57% |
| 149 | 5.07 to 5.10 | 0.65 | 0.11 | 0.947 | Br 78% |
| 150 | 5.10 to 5.12 | 0.71 | 0.15 | 0.946 | Br 76% |
| 151 | 5.12 to 5.14 | 1.13 | 0.13 | 0.946 | Br 54% |
| 152 | 5.15 to 5.19 | 1.17 | 0.10 | 0.945 | Br 53% |
| 153 | 5.18 to 5.22 | 0.94 | 0.15 | 0.944 | Br 64% |
| 154 | 5.22 to 5.24 | 0.83 | 0.12 | 0.944 | Br 72% |
| 155 | 5.24 to 5.27 | 1.03 | 0.18 | 0.943 | Br 58% |
| 156 | 5.28 to 5.31 | 1.19 | 0.09 | 0.942 | Br 45% |
| 157 | 5.31 to 5.35 | 1.15 | 0.10 | 0.942 | Br 45% |
| 158 | 5.34 to 5.39 | 1.03 | 0.11 | 0.941 | Br 45% |
| 159 | 5.36 to 5.41 | 1.08 | 0.08 | 0.940 | Br 47% |
| 160 | 5.41 to 5.43 | 1.19 | 0.14 | 0.940 | Br 46% |
| 161 | 5.43 to 5.48 | 1.30 | 0.09 | 0.939 | Na 41% |
| 162 | 5.50 to 5.52 | 0.96 | 0.09 | 0.938 | Br 62% |
| 163 | 5.52 to 5.53 | 0.65 | 0.12 | 0.937 | Br 79% |
| 164 | 5.54 to 5.58 | 1.51 | 0.12 | 0.937 | Na 56% |
| 165 | 5.61 to 5.66 | 1.37 | 0.08 | 0.935 | Na 52% |
| 166 | 5.65 to 5.69 | 1.35 | 0.11 | 0.934 | Na 44% |
| 167 | 5.71 to 5.74 | 1.06 | 0.12 | 0.933 | Br 49% |
| 168 | 5.80 to 5.83 | 0.87 | 0.15 | 0.931 | Br 58% |
| 169 | 5.83 to 5.85 | 0.54 | 0.13 | 0.930 | Br 79% |
| 170 | 5.86 to 5.90 | 1.31 | 0.16 | 0.929 | Br 50% |
| 171 | 5.88 to 5.93 | 1.15 | 0.14 | 0.929 | Br 45% |
| 172 | 5.93 to 5.98 | 0.92 | 0.12 | 0.928 | Na 48% |
| 173 | 6.01 to 6.04 | 0.56 | 0.04 | 0.926 | Br 72% |
| 174 | 6.04 to 6.06 | 0.82 | 0.08 | 0.925 | Br 60% |
| 175 | 6.10 to 6.12 | 0.99 | 0.06 | 0.924 | Br 42% |
| 176 | 6.13 to 6.16 | 1.03 | 0.07 | 0.923 | Br 44% |
| 177 | 6.15 to 6.21 | 0.99 | 0.04 | 0.922 | Br 47% |
| 178 | 6.26 to 6.31 | 0.63 | 0.08 | 0.920 | Br 35% |
| 179 | 6.29 to 6.35 | 0.46 | 0.08 | 0.919 | Br 45% |
| 180 | 6.33 to 6.37 | 0.32 | 0.09 | 0.918 | Br 50% |
| 181 | 6.39 to 6.40 | 0.19 | 0.02 | 0.917 | Br 50% |
| 182 | 6.59 to 6.67 | 0.83 | 0.02 | 0.911 | Ca 65% |
| 183 | 6.67 to 6.76 | 0.70 | 0.01 | 0.909 | Ca 68% |
| 184 | 7.48 to 7.50 | 0.34 | 0.01 | 0.888 | Pd 60% |
| 185 | 7.60 to 7.61 | 0.11 | 0.01 | 0.885 | Br 44% |
| 186 | 7.62 to 7.65 | 0.13 | 0.01 | 0.885 | Pd 61% |
| 187 | 7.66 to 7.69 | 0.13 | 0.01 | 0.883 | Br 48% |
| 188 | 7.72 to 7.73 | 0.19 | 0.00 | 0.882 | Pd 63% |
| 189 | 7.95 to 7.97 | −0.05 | 0.00 | 0.875 | Br 58% |

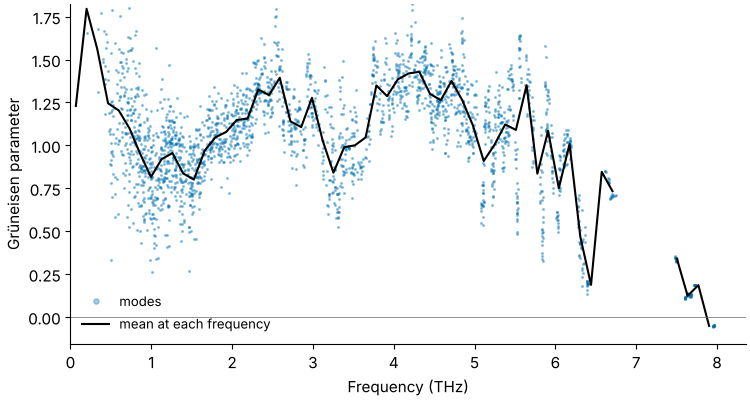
The volume Grüneisen parameters of 2,500 modes of F2 picked at random from the mesh, of which 12 lie outside the plot. A positive one softens as the crystal swells. Modes with a negative one hold 0.5% of the heat capacity at 300 K.

#### Expansion to first order

Warming at a fixed cell builds up a thermal pressure, positive in compression, whose slope with temperature is Σ c·γᵢ/V over the modes, where c is a mode's heat capacity. Letting the cell yield turns that into α = S·Σ c·γ/V. At 300 K, Cv = 2.9118 k per atom and V = 27.376 Å³ per atom, so Cv/V = 1.4685 MPa/K.

| Direction | γ, weighted by heat capacity | Thermal pressure's slope (MPa/K) | α (10⁻⁶/K) |
| --- | --- | --- | --- |
| xx | 0.999 | 1.467 | 19.85 |
| yy | 1.118 | 1.642 | 36.08 |
| zz | 1.025 | 1.505 | 30.16 |
| yz | 0.066 | 0.097 | 20.68 |
| xz | 0.095 | 0.139 | 6.66 |
| xy | −0.120 | −0.176 | −27.21 |

The first three add up to a volume coefficient of 86.1×10⁻⁶/K, and the shears are engineering strains. The tensor's principal values are 8.9, 29.9, 47.3×10⁻⁶/K. Zero-point motion alone swells the static cell by 0.66% in volume. The heat capacity at constant pressure adds T·V·α·C·α, which is 0.0841 k per atom at 300 K.

| T (K) | γ = αBV/Cv | α along a (10⁻⁶/K) | along b | along c | α volume | Volume over the static one (%) | Cp (J/(K mol of atoms)) |
| --- | --- | --- | --- | --- | --- | --- | --- |
| 30 | 1.047 | 2.10 | 19.49 | 3.11 | 29.14 | 0.697 | 8.232 |
| 40 | 1.059 | 4.21 | 24.19 | 5.53 | 38.89 | 0.731 | 10.864 |
| 50 | 1.067 | 6.46 | 27.93 | 7.84 | 47.37 | 0.775 | 13.145 |
| 75 | 1.071 | 11.24 | 34.17 | 12.18 | 62.65 | 0.914 | 17.383 |
| 100 | 1.066 | 14.33 | 37.57 | 14.69 | 71.50 | 1.083 | 19.974 |
| 125 | 1.062 | 16.23 | 39.51 | 16.16 | 76.68 | 1.268 | 21.569 |
| 150 | 1.058 | 17.42 | 40.68 | 17.06 | 79.88 | 1.464 | 22.600 |
| 200 | 1.054 | 18.75 | 41.95 | 18.05 | 83.38 | 1.874 | 23.804 |
| 250 | 1.052 | 19.41 | 42.58 | 18.54 | 85.11 | 2.295 | 24.475 |
| 300 | 1.050 | 19.79 | 42.93 | 18.81 | 86.09 | 2.723 | 24.910 |
| 350 | 1.050 | 20.02 | 43.14 | 18.98 | 86.70 | 3.156 | 25.226 |
| 400 | 1.049 | 20.17 | 43.28 | 19.09 | 87.09 | 3.590 | 25.477 |
| 450 | 1.049 | 20.28 | 43.38 | 19.17 | 87.37 | 4.026 | 25.689 |
| 500 | 1.048 | 20.35 | 43.45 | 19.22 | 87.56 | 4.464 | 25.877 |
| 600 | 1.048 | 20.45 | 43.54 | 19.30 | 87.82 | 5.341 | 26.207 |

Under 30 K the mesh is too coarse for the few modes that count. By 700 K the strain from warming has passed 1.7% in the mean or 3% in one direction, and a theory of first order gives no value.

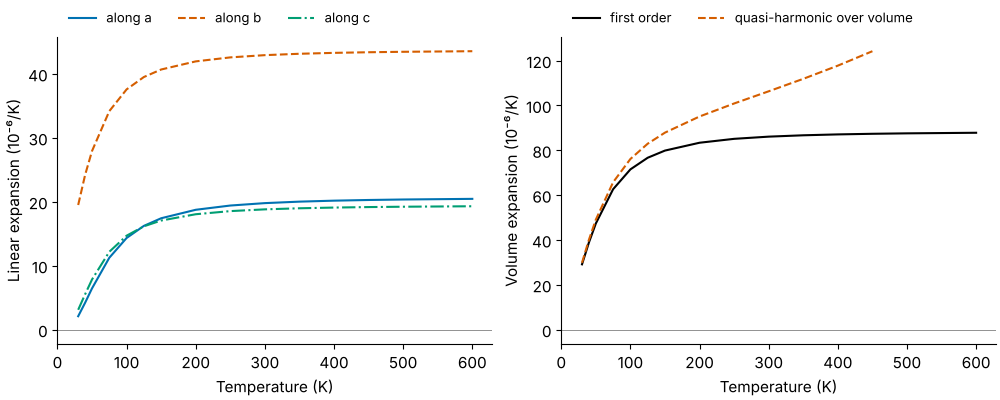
The coefficients of thermal expansion of F2, along the conventional cell's axes to first order (left) and of its volume (right). The first-order curves end before the strain from warming passes 1.7% in the mean or 3% in one direction. The quasi-harmonic curve ends where its least free energy leaves the volumes in the fit, or at 1,000 K.

#### The quasi-harmonic approximation over volume

At each of these volumes the cell's shape and the atoms were relaxed in the static potential, and the phonons were calculated again. Energies are in meV per atom, the static one being measured from the static minimum.

| Change (%) | Volume (Å³/atom) | Static energy | Static pressure (GPa) | Lowest mode (THz) | Mean (THz) | Phonons' free energy at 0 K | 300 K | 600 K | 900 K | In the fit |
| --- | --- | --- | --- | --- | --- | --- | --- | --- | --- | --- |
| −3.5 | 26.418 | 2.05 | 0.718 | 0.10 | 3.367 | 20.88 | −64.03 | −237.45 | −451.04 | yes |
| −2.0 | 26.828 | 0.65 | 0.387 | 0.09 | 3.313 | 20.55 | −65.23 | −239.79 | −454.53 | yes |
| −1.0 | 27.102 | 0.16 | 0.186 | 0.09 | 3.279 | 20.34 | −66.07 | −241.44 | −457.00 | yes |
| 0.0 | 27.376 | 0.00 | 0.000 | 0.09 | 3.245 | 20.13 | −66.93 | −243.12 | −459.51 | yes |
| 1.0 | 27.650 | 0.15 | −0.172 | 0.08 | 3.214 | 19.94 | −67.74 | −244.72 | −461.90 | yes |
| 2.0 | 27.923 | 0.58 | −0.331 | 0.08 | 3.184 | 19.75 | −68.50 | −246.21 | −464.12 | yes |
| 3.5 | 28.334 | 1.71 | −0.547 | 0.07 | 3.140 | 19.48 | −69.69 | −248.54 | −467.61 | yes |
| 5.0 | 28.745 | 3.36 | −0.735 | 0.06 | 3.097 | 19.21 | −71.03 | −251.19 | −471.56 | yes |
| 7.0 | 29.292 | 5.65 | −0.871 | 0.06 | 3.071 | 19.05 | −72.02 | −253.14 | −474.48 | no |
| 9.5 | 29.977 | 9.77 | −1.052 | 0.05 | 3.019 | 18.73 | −73.83 | −256.72 | −479.84 | no |

Modes that are imaginary or under 0.1 THz are left out of the sums, and take their entropy with them. So the fit uses the longest run of volumes round the static one in which a real lowest mode keeps a third of its frequency, the share that is left out changes by under 0.05%, the cell relaxed, and the results lie on smooth curves.

The static energy is fitted by a third-order Birch–Murnaghan curve, which gives the calculated pressures within 0.01 GPa, and the phonons' free energy by a parabola, which misses it at 300 K by at most 0.069 meV per atom. Their sum F is least at the equilibrium volume. There B = V·∂²F/∂V², α = (∂s/∂V)/B with s the entropy, and Cp = Cv + T·V·B·α².

| T (K) | Volume (Å³/atom) | B (GPa) | α volume (10⁻⁶/K) | The same to first order | Cp (J/(K mol of atoms)) |
| --- | --- | --- | --- | --- | --- |
| 0 | 27.5568 | 17.5 | 0.0 | 0.0 | 0.000 |
| 50 | 27.5894 | 17.2 | 49.1 | 47.4 | 13.228 |
| 75 | 27.6295 | 17.0 | 65.8 | 62.7 | 17.470 |
| 100 | 27.6790 | 16.7 | 76.1 | 71.5 | 20.055 |
| 125 | 27.7336 | 16.4 | 82.9 | 76.7 | 21.646 |
| 150 | 27.7936 | 16.2 | 87.9 | 79.9 | 22.675 |
| 200 | 27.9210 | 15.6 | 95.1 | 83.4 | 23.891 |
| 250 | 28.0582 | 15.0 | 100.9 | 85.1 | 24.592 |
| 300 | 28.2037 | 14.4 | 106.3 | 86.1 | 25.076 |
| 350 | 28.3584 | 13.8 | 111.9 | 86.7 | 25.463 |
| 400 | 28.5213 | 13.2 | 117.8 | 87.1 | 25.807 |
| 450 | 28.6941 | 12.6 | 124.2 | 87.4 | 26.140 |

By 500 K the least free energy has left the volumes in the fit, and no value is given.

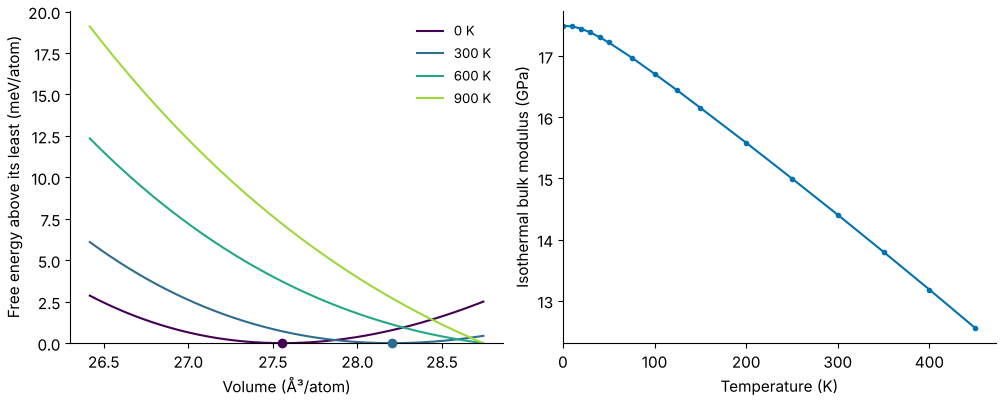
The fitted quasi-harmonic free energy of F2 against volume, each curve measured from its own lowest value, with a dot on each minimum that lies inside the range (left). The bulk modulus is the curvature at the minimum (right).

#### Error bars

The first-order calculation was repeated with a supercell of 126 atoms, a mesh of 6×4×4 and strains of ±1.0%. Its lowest mode is 0.15 THz. At 300 K the two runs give the following.

| Run | α along a (10⁻⁶/K) | along b | along c | α volume | γ = αBV/Cv | Static B (GPa) | Cp (J/(K mol of atoms)) | Entropy (J/(K mol of atoms)) |
| --- | --- | --- | --- | --- | --- | --- | --- | --- |
| Main | 19.79 | 42.93 | 18.81 | 86.09 | 1.05 | 17.92 | 24.91 | 47.22 |
| Repeated | 19.62 | 39.75 | 20.83 | 84.99 | 1.04 | 17.92 | 24.88 | 47.32 |

The fit over volume was repeated without an outer volume.

| Fit | B (GPa) | α volume (10⁻⁶/K) |
| --- | --- | --- |
| All volumes | 14.40 | 106.32 |
| Without the smallest | 14.38 | 106.43 |
| Without the largest | 15.19 | 96.54 |

| Value | Source | Arithmetic | Change |
| --- | --- | --- | --- |
| Volume expansion, first order (10⁻⁶/K) | supercell, mesh and strain | 84.99 − 86.09 | −1.10 |
| Volume expansion, first order (10⁻⁶/K) | the two theories | 106.32 − 86.09 | 20.23 |
| Volume expansion, quasi-harmonic over volume (10⁻⁶/K) | the two theories | 86.09 − 106.32 | −20.23 |
| Volume expansion, quasi-harmonic over volume (10⁻⁶/K) | the fit's range | 96.54 − 106.32 | −9.78 |
| Grüneisen parameter, αBV/Cv | supercell, mesh and strain | 1.04 − 1.05 | −0.01 |
| Grüneisen parameter, αBV/Cv | the two theories | 20.23 × 0.0122, which is BV/Cv in 10⁶ K | 0.25 |
| Cp (J/(K mol of atoms)) | supercell, mesh and strain | 24.88 − 24.91 | −0.03 |
| Cp (J/(K mol of atoms)) | the expansion's bar | 2 × 20.26/86.09 × 0.70, which is Cp − Cv | 0.33 |
| Vibrational entropy (J/(K mol of atoms)) | supercell, mesh and strain | 47.32 − 47.22 | 0.10 |
| Static bulk modulus (GPa) | supercell, mesh and strain | 17.92 − 17.92 | 0.00 |
| Bulk modulus, quasi-harmonic over volume (GPa) | the fit's range | 15.19 − 14.40 | 0.79 |

A value's bar is the root of the sum of the squares of its changes, and at least one in the last place that is printed.

### The polymorph's values

| At 300 K | Value | Error bar | The bar covers |
| --- | --- | --- | --- |
| Volume expansion, first order (10⁻⁶/K) | 86.1 | ±20.3 | supercell, mesh and strain; the two theories |
| Volume expansion, quasi-harmonic over volume (10⁻⁶/K) | 106.3 | ±22.5 | the two theories; the fit's range |
| Grüneisen parameter, αBV/Cv | 1.05 | ±0.25 | supercell, mesh and strain; the two theories |
| Cp (J/(K mol of atoms)) | 24.91 | ±0.33 | supercell, mesh and strain; the expansion's bar |
| Vibrational entropy (J/(K mol of atoms)) | 47.22 | ±0.10 | supercell, mesh and strain |
| Static bulk modulus (GPa) | 17.9 | ±0.1 | supercell, mesh and strain |
| Bulk modulus, quasi-harmonic over volume (GPa) | 14.4 | ±0.8 | the fit's range |
| Cp (J/(g K)) | 0.307 | ±0.004 | supercell, mesh and strain; the expansion's bar |
| Debye temperature of the hot limit, from the mean square frequency (K) | 234 | not calculated | nothing |

The linear expansion of F2 at 300 K, to first order and in 10⁻⁶/K, is:

| Run | Along a | Along b | Along c | Least principal value | Middle | Greatest |
| --- | --- | --- | --- | --- | --- | --- |
| Main | 19.8 | 42.9 | 18.8 | 8.9 | 29.9 | 47.3 |
| Repeated with other settings | 19.6 | 39.7 | 20.8 | 11.3 | 30.3 | 43.4 |

As a test, six supercells were drawn from the harmonic phonons' own distribution of displacements, with zero-point motion. This is the rms force that the harmonic constants miss in them, as a share of the whole, at the first of 100, 300 and 600 K where it passes 40%. A large share need not shift an element's mean frequency much.

| T (K) | All atoms of F2 | Na | Ca | Cu | Br | Pd | Hg |
| --- | --- | --- | --- | --- | --- | --- | --- |
| 300 | 50% | 43% | 33% | 69% | 48% | 22% | 40% |

No bar covers anharmonicity beyond the quasi-harmonic level or the functional's error. For these phonons DFT's structure of F2 was relaxed afresh in the learned potential, which changed it by 0.6% in volume and up to 0.98 Å in an atom's place. The phonons are those of the result, which can differ from the search's structure too. In F2 50% of the rms force at 300 K isn't harmonic, so its values at that temperature and above are rough. No separate long-range electric term is added to the phonons, so the splitting of longitudinal from transverse optical modes is missing at Γ and rough near it. Values above room temperature assume that the phase survives.

The route over volume fits a parabola to the phonons' free energy and entropy. On the same volumes, other polynomials give:

| T (K) | Fit | Volume expansion (10⁻⁶/K) | Bulk modulus (GPa) |
| --- | --- | --- | --- |
| 300 | Parabola, as above | 106.3 | 14.4 |
| 300 | Cubic | 114.0 | 13.5 |
| 300 | Quartic | 113.4 | 12.8 |

So these quasi-harmonic values hang on the fit's order, which no bar covers. The higher orders also follow the noise more, so they don't replace the parabola's.

## Thermal conductivity of the lattice of polymorph F2

The phonons here are calculated in the learned interatomic potential that was used for the structure search.

Phonons carry heat in two ways. Each mode travels as a particle until it is scattered, which gives κ = Σ c·v·v·τ/V from its heat capacity c, group velocity v and lifetime τ. Where branches lie closer together than their widths, heat also passes between them like a wave. That second part, the coherence, comes from the terms of the Green–Kubo formula that join two different branches at one wave vector, each weighted by a Lorentzian of their difference in frequency with the sum of their widths. It is negligible in simple crystals, but its share grows with temperature, and it can dominate in large or soft cells. Both need the modes' widths, and so the cubic part of the energy.

Polymorph F2's values are those of ordering F2-1 (P1, 63 atoms) alone. It stands for 100% of the weight at 300 K, which is its own and that of any other orderings that weren't calculated and are assigned to it. It is periodic, so disorder among the sites isn't included.

### Polymorph F2

The structure (63 atoms in the primitive cell) is at rest in the potential, and its harmonic constants come from a supercell of 252 atoms.

#### How anharmonic it is

Six supercells were drawn at each temperature from the harmonic phonons' own distribution of displacements, with zero-point motion and without modes under 0.3 THz. The measure is the rms of the force that the harmonic constants miss, over the rms of the whole force. Perturbation theory is taken here to be rough where that passes 0.4.

| T (K) | All atoms | Na | Ca | Cu | Br | Pd | Hg |
| --- | --- | --- | --- | --- | --- | --- | --- |
| 100 | 0.269 | 0.266 | 0.166 | 0.390 | 0.269 | 0.155 | 0.248 |
| 300 | 0.495 | 0.427 | 0.325 | 0.693 | 0.477 | 0.218 | 0.404 |
| 600 | 0.614 | 0.655 | 0.431 | 0.753 | 0.592 | 0.322 | 0.601 |

#### Third-order force constants

Each atom of the primitive cell was moved by ±0.03 Å along each axis, together with each atom within 6.63 Å of it, in a supercell of 189 atoms. That took 102,492 supercells. From the force F on a third atom, Φ = −[F(+,+) − F(+,−) − F(−,+) + F(−,−)]/(4h²), where h is the step. The constants were kept for the 62,811 ordered sets of three atoms, the first in the primitive cell, that all lie within that range of one another. They should not depend on the order of the three, and averaging over the orders changed them by 1.11%. They should also sum to zero over any one atom, since moving the whole crystal costs nothing. The cut-off breaks that rule slightly, and restoring it changed them by 0.70%.

#### Widths

A mode decays into two others, or merges with one, at a rate given by the golden rule, and its width is that rate over 2π. The sum runs over a mesh of 64 wave vectors, of which 36 are distinct, with tetrahedra for the conservation of energy. Natural isotopes add a width that doesn't depend on temperature. Widths here are full widths in THz, and a lifetime is τ = 1/(2π × width). These are the optical modes at Γ. The rule fails for a mode that is wider than its frequency, and overstates the isotopes' width in a flat branch. No separate long-range electric term is added to the phonons, so the splitting of longitudinal from transverse optical modes is missing at Γ and rough near it.

| Mode | THz | Width at 100 K | 300 K | 600 K | From isotopes | Lifetime at 300 K (ps) |
| --- | --- | --- | --- | --- | --- | --- |
| 4 | 0.43 | 0.0177 | 0.0557 | 0.1120 | 0.0000 | 2.86 |
| 5 | 0.55 | 0.0195 | 0.0633 | 0.1277 | 0.0001 | 2.51 |
| 6 | 0.63 | 0.0238 | 0.0768 | 0.1549 | 0.0000 | 2.07 |
| 7 | 0.69 | 0.0229 | 0.0733 | 0.1477 | 0.0000 | 2.17 |
| 8 | 0.71 | 0.0200 | 0.0652 | 0.1315 | 0.0001 | 2.44 |
| 9 | 0.73 | 0.0153 | 0.0494 | 0.0996 | 0.0001 | 3.22 |
| 10 | 0.74 | 0.0201 | 0.0671 | 0.1357 | 0.0001 | 2.37 |
| 11 | 0.77 | 0.0247 | 0.0795 | 0.1601 | 0.0001 | 2.00 |
| 12 | 0.79 | 0.0205 | 0.0670 | 0.1352 | 0.0002 | 2.37 |
| 13 | 0.81 | 0.0135 | 0.0434 | 0.0875 | 0.0001 | 3.66 |
| 14 | 0.83 | 0.0152 | 0.0492 | 0.0992 | 0.0001 | 3.23 |
| 15 | 0.84 | 0.0200 | 0.0659 | 0.1330 | 0.0001 | 2.41 |
| 16 | 0.86 | 0.0159 | 0.0515 | 0.1038 | 0.0001 | 3.08 |
| 17 | 0.87 | 0.0200 | 0.0650 | 0.1311 | 0.0001 | 2.44 |
| 18 | 0.89 | 0.0163 | 0.0546 | 0.1104 | 0.0001 | 2.91 |
| 19 | 0.91 | 0.0182 | 0.0602 | 0.1217 | 0.0002 | 2.63 |
| 20 | 0.92 | 0.0286 | 0.0934 | 0.1885 | 0.0002 | 1.70 |
| 21 | 0.94 | 0.0212 | 0.0697 | 0.1408 | 0.0001 | 2.28 |
| 22 | 0.96 | 0.0338 | 0.1077 | 0.2168 | 0.0004 | 1.47 |
| 23 | 0.99 | 0.0275 | 0.0878 | 0.1769 | 0.0001 | 1.81 |
| 24 | 1.00 | 0.0290 | 0.0942 | 0.1901 | 0.0004 | 1.68 |
| 25 | 1.01 | 0.0275 | 0.0893 | 0.1801 | 0.0002 | 1.78 |
| 26 | 1.04 | 0.0240 | 0.0784 | 0.1583 | 0.0002 | 2.03 |
| 27 | 1.06 | 0.0195 | 0.0635 | 0.1280 | 0.0002 | 2.50 |
| 28 | 1.08 | 0.0280 | 0.0897 | 0.1806 | 0.0001 | 1.77 |
| 29 | 1.10 | 0.0325 | 0.1062 | 0.2144 | 0.0003 | 1.49 |
| 30 | 1.12 | 0.0392 | 0.1279 | 0.2581 | 0.0001 | 1.24 |
| 31 | 1.13 | 0.0192 | 0.0623 | 0.1257 | 0.0003 | 2.54 |
| 32 | 1.16 | 0.0234 | 0.0766 | 0.1545 | 0.0001 | 2.08 |
| 33 | 1.17 | 0.0278 | 0.0906 | 0.1828 | 0.0002 | 1.75 |
| 34 | 1.19 | 0.0300 | 0.0966 | 0.1946 | 0.0002 | 1.64 |
| 35 | 1.21 | 0.0318 | 0.1036 | 0.2089 | 0.0002 | 1.53 |
| 36 | 1.22 | 0.0217 | 0.0718 | 0.1451 | 0.0001 | 2.21 |
| 37 | 1.25 | 0.0263 | 0.0849 | 0.1712 | 0.0001 | 1.87 |
| 38 | 1.28 | 0.0254 | 0.0825 | 0.1665 | 0.0003 | 1.92 |
| 39 | 1.30 | 0.0344 | 0.1118 | 0.2255 | 0.0004 | 1.42 |
| 40 | 1.31 | 0.0231 | 0.0761 | 0.1538 | 0.0002 | 2.09 |
| 41 | 1.35 | 0.0294 | 0.0956 | 0.1928 | 0.0003 | 1.66 |
| 42 | 1.36 | 0.0351 | 0.1127 | 0.2271 | 0.0001 | 1.41 |
| 43 | 1.37 | 0.0354 | 0.1150 | 0.2319 | 0.0003 | 1.38 |
| 44 | 1.38 | 0.0320 | 0.1023 | 0.2060 | 0.0003 | 1.55 |
| 45 | 1.40 | 0.0340 | 0.1089 | 0.2193 | 0.0001 | 1.46 |
| 46 | 1.41 | 0.0471 | 0.1512 | 0.3044 | 0.0003 | 1.05 |
| 47 | 1.43 | 0.0385 | 0.1248 | 0.2516 | 0.0004 | 1.27 |
| 48 | 1.47 | 0.0654 | 0.2111 | 0.4256 | 0.0004 | 0.752 |
| 49 | 1.48 | 0.0376 | 0.1206 | 0.2429 | 0.0004 | 1.32 |
| 50 | 1.51 | 0.0488 | 0.1548 | 0.3115 | 0.0007 | 1.02 |
| 51 | 1.53 | 0.0365 | 0.1182 | 0.2382 | 0.0004 | 1.34 |
| 52 | 1.58 | 0.0454 | 0.1460 | 0.2942 | 0.0001 | 1.09 |
| 53 | 1.58 | 0.0500 | 0.1637 | 0.3306 | 0.0002 | 0.971 |
| 54 | 1.61 | 0.0469 | 0.1521 | 0.3068 | 0.0003 | 1.04 |
| 55 | 1.62 | 0.0571 | 0.1831 | 0.3687 | 0.0003 | 0.868 |
| 56 | 1.65 | 0.0491 | 0.1562 | 0.3144 | 0.0003 | 1.02 |
| 57 | 1.70 | 0.0495 | 0.1579 | 0.3178 | 0.0003 | 1.01 |
| 58 | 1.73 | 0.0931 | 0.2936 | 0.5904 | 0.0007 | 0.541 |
| 59 | 1.74 | 0.0540 | 0.1721 | 0.3465 | 0.0001 | 0.924 |
| 60 | 1.80 | 0.0591 | 0.1886 | 0.3797 | 0.0002 | 0.843 |
| 61 | 1.84 | 0.0536 | 0.1699 | 0.3418 | 0.0004 | 0.935 |
| 62 | 1.86 | 0.0511 | 0.1594 | 0.3202 | 0.0005 | 0.995 |
| 63 | 1.87 | 0.0557 | 0.1750 | 0.3518 | 0.0004 | 0.907 |
| 64 | 1.92 | 0.0637 | 0.2009 | 0.4040 | 0.0004 | 0.791 |
| 65 | 1.93 | 0.0745 | 0.2331 | 0.4682 | 0.0006 | 0.681 |
| 66 | 1.98 | 0.0658 | 0.2091 | 0.4208 | 0.0004 | 0.760 |
| 67 | 2.00 | 0.0694 | 0.2163 | 0.4343 | 0.0007 | 0.734 |
| 68 | 2.01 | 0.0695 | 0.2197 | 0.4417 | 0.0006 | 0.722 |
| 69 | 2.04 | 0.0953 | 0.2939 | 0.5896 | 0.0006 | 0.541 |
| 70 | 2.04 | 0.0775 | 0.2414 | 0.4849 | 0.0002 | 0.659 |
| 71 | 2.09 | 0.0619 | 0.1950 | 0.3920 | 0.0016 | 0.810 |
| 72 | 2.12 | 0.1099 | 0.3401 | 0.6825 | 0.0008 | 0.467 |
| 73 | 2.15 | 0.0939 | 0.2958 | 0.5946 | 0.0009 | 0.536 |
| 74 | 2.17 | 0.0548 | 0.1728 | 0.3475 | 0.0013 | 0.914 |
| 75 | 2.18 | 0.0539 | 0.1711 | 0.3442 | 0.0003 | 0.928 |
| 76 | 2.22 | 0.0679 | 0.2136 | 0.4294 | 0.0007 | 0.743 |
| 77 | 2.24 | 0.0669 | 0.2098 | 0.4215 | 0.0006 | 0.757 |
| 78 | 2.29 | 0.0833 | 0.2609 | 0.5242 | 0.0011 | 0.607 |
| 79 | 2.31 | 0.0812 | 0.2562 | 0.5151 | 0.0011 | 0.619 |
| 80 | 2.35 | 0.0947 | 0.3004 | 0.6043 | 0.0009 | 0.528 |
| 81 | 2.44 | 0.1089 | 0.3417 | 0.6865 | 0.0011 | 0.464 |
| 82 | 2.46 | 0.0993 | 0.3077 | 0.6177 | 0.0009 | 0.516 |
| 83 | 2.48 | 0.1229 | 0.3817 | 0.7662 | 0.0046 | 0.412 |
| 84 | 2.52 | 0.2350 | 0.7342 | 1.4747 | 0.0015 | 0.216 |
| 85 | 2.54 | 0.1740 | 0.5439 | 1.0926 | 0.0000 | 0.293 |
| 86 | 2.63 | 0.1409 | 0.4367 | 0.8767 | 0.0027 | 0.362 |
| 87 | 2.64 | 0.1632 | 0.5036 | 1.0104 | 0.0031 | 0.314 |
| 88 | 2.68 | 0.1361 | 0.4180 | 0.8383 | 0.0010 | 0.380 |
| 89 | 2.72 | 0.0918 | 0.2874 | 0.5774 | 0.0012 | 0.551 |
| 90 | 2.77 | 0.0990 | 0.3072 | 0.6167 | 0.0025 | 0.514 |
| 91 | 2.80 | 0.0828 | 0.2564 | 0.5146 | 0.0038 | 0.612 |
| 92 | 2.83 | 0.1077 | 0.3336 | 0.6696 | 0.0046 | 0.471 |
| 93 | 2.88 | 0.0900 | 0.2781 | 0.5580 | 0.0023 | 0.568 |
| 94 | 2.93 | 0.1274 | 0.3979 | 0.7993 | 0.0016 | 0.398 |
| 95 | 3.00 | 0.1645 | 0.5212 | 1.0485 | 0.0047 | 0.303 |
| 96 | 3.03 | 0.1232 | 0.3821 | 0.7670 | 0.0026 | 0.414 |
| 97 | 3.13 | 0.0806 | 0.2523 | 0.5070 | 0.0004 | 0.630 |
| 98 | 3.16 | 0.1264 | 0.3874 | 0.7768 | 0.0034 | 0.407 |
| 99 | 3.17 | 0.2205 | 0.6962 | 1.4003 | 0.0044 | 0.227 |
| 100 | 3.23 | 0.1449 | 0.4463 | 0.8952 | 0.0045 | 0.353 |
| 101 | 3.24 | 0.1072 | 0.3412 | 0.6869 | 0.0015 | 0.464 |
| 102 | 3.28 | 0.1323 | 0.4065 | 0.8153 | 0.0008 | 0.391 |
| 103 | 3.33 | 0.1798 | 0.5428 | 1.0866 | 0.0022 | 0.292 |
| 104 | 3.38 | 0.0861 | 0.2642 | 0.5298 | 0.0043 | 0.593 |
| 105 | 3.41 | 0.1589 | 0.4847 | 0.9715 | 0.0028 | 0.326 |
| 106 | 3.44 | 0.1193 | 0.3653 | 0.7323 | 0.0020 | 0.433 |
| 107 | 3.48 | 0.3356 | 0.9963 | 1.9910 | 0.0019 | 0.159 |
| 108 | 3.51 | 0.3083 | 0.9205 | 1.8407 | 0.0016 | 0.173 |
| 109 | 3.61 | 0.2206 | 0.6700 | 1.3422 | 0.0016 | 0.237 |
| 110 | 3.68 | 0.1532 | 0.4728 | 0.9486 | 0.0023 | 0.335 |
| 111 | 3.70 | 0.1994 | 0.6182 | 1.2409 | 0.0048 | 0.255 |
| 112 | 3.75 | 0.1629 | 0.5029 | 1.0090 | 0.0043 | 0.314 |
| 113 | 3.76 | 0.1774 | 0.5562 | 1.1176 | 0.0001 | 0.286 |
| 114 | 3.82 | 0.2030 | 0.6161 | 1.2340 | 0.0011 | 0.258 |
| 115 | 3.85 | 0.2166 | 0.6587 | 1.3196 | 0.0017 | 0.241 |
| 116 | 3.93 | 0.1636 | 0.4991 | 1.0003 | 0.0018 | 0.318 |
| 117 | 3.98 | 0.1868 | 0.5690 | 1.1401 | 0.0053 | 0.277 |
| 118 | 4.02 | 0.1774 | 0.5380 | 1.0776 | 0.0017 | 0.295 |
| 119 | 4.05 | 0.2389 | 0.7161 | 1.4326 | 0.0014 | 0.222 |
| 120 | 4.07 | 0.1472 | 0.4499 | 0.9018 | 0.0011 | 0.353 |
| 121 | 4.16 | 0.2084 | 0.6255 | 1.2515 | 0.0017 | 0.254 |
| 122 | 4.18 | 0.1635 | 0.4897 | 0.9795 | 0.0005 | 0.325 |
| 123 | 4.20 | 0.1969 | 0.5879 | 1.1757 | 0.0012 | 0.270 |
| 124 | 4.22 | 0.1643 | 0.4951 | 0.9911 | 0.0016 | 0.320 |
| 125 | 4.28 | 0.2137 | 0.6465 | 1.2946 | 0.0009 | 0.246 |
| 126 | 4.30 | 0.2089 | 0.6366 | 1.2758 | 0.0010 | 0.250 |
| 127 | 4.33 | 0.1591 | 0.4863 | 0.9752 | 0.0006 | 0.327 |
| 128 | 4.36 | 0.1888 | 0.5821 | 1.1683 | 0.0007 | 0.273 |
| 129 | 4.39 | 0.1674 | 0.5028 | 1.0061 | 0.0003 | 0.316 |
| 130 | 4.42 | 0.1732 | 0.5166 | 1.0329 | 0.0011 | 0.307 |
| 131 | 4.44 | 0.2176 | 0.6460 | 1.2911 | 0.0013 | 0.246 |
| 132 | 4.47 | 0.1982 | 0.5926 | 1.1852 | 0.0010 | 0.268 |
| 133 | 4.50 | 0.1970 | 0.5876 | 1.1749 | 0.0017 | 0.270 |
| 134 | 4.53 | 0.1554 | 0.4640 | 0.9278 | 0.0007 | 0.342 |
| 135 | 4.54 | 0.1824 | 0.5421 | 1.0837 | 0.0020 | 0.293 |
| 136 | 4.59 | 0.2200 | 0.6441 | 1.2854 | 0.0018 | 0.246 |
| 137 | 4.61 | 0.1697 | 0.5044 | 1.0083 | 0.0007 | 0.315 |
| 138 | 4.62 | 0.1737 | 0.5197 | 1.0394 | 0.0022 | 0.305 |
| 139 | 4.68 | 0.2174 | 0.6367 | 1.2706 | 0.0003 | 0.250 |
| 140 | 4.75 | 0.2169 | 0.6515 | 1.3038 | 0.0016 | 0.244 |
| 141 | 4.77 | 0.2349 | 0.7028 | 1.4056 | 0.0028 | 0.226 |
| 142 | 4.81 | 0.2020 | 0.5914 | 1.1802 | 0.0008 | 0.269 |
| 143 | 4.85 | 0.1536 | 0.4523 | 0.9032 | 0.0008 | 0.351 |
| 144 | 4.88 | 0.2027 | 0.5818 | 1.1588 | 0.0011 | 0.273 |
| 145 | 4.90 | 0.2310 | 0.6770 | 1.3513 | 0.0008 | 0.235 |
| 146 | 4.93 | 0.2014 | 0.5838 | 1.1638 | 0.0055 | 0.270 |
| 147 | 4.93 | 0.1903 | 0.5500 | 1.0961 | 0.0013 | 0.289 |
| 148 | 4.98 | 0.1409 | 0.4053 | 0.8073 | 0.0021 | 0.391 |
| 149 | 5.08 | 0.1088 | 0.3116 | 0.6203 | 0.0449 | 0.446 |
| 150 | 5.11 | 0.0972 | 0.2799 | 0.5577 | 0.0680 | 0.457 |
| 151 | 5.15 | 0.2149 | 0.6114 | 1.2164 | 0.0000 | 0.260 |
| 152 | 5.18 | 0.2390 | 0.6721 | 1.3355 | 0.0030 | 0.236 |
| 153 | 5.22 | 0.1678 | 0.4837 | 0.9637 | 0.0012 | 0.328 |
| 154 | 5.23 | 0.1196 | 0.3454 | 0.6884 | 0.0310 | 0.423 |
| 155 | 5.27 | 0.2064 | 0.5943 | 1.1839 | 0.0013 | 0.267 |
| 156 | 5.28 | 0.1711 | 0.4877 | 0.9704 | 0.0000 | 0.326 |
| 157 | 5.34 | 0.1508 | 0.4283 | 0.8520 | 0.0006 | 0.371 |
| 158 | 5.34 | 0.2325 | 0.6665 | 1.3271 | 0.0037 | 0.237 |
| 159 | 5.36 | 0.1644 | 0.4671 | 0.9293 | 0.0065 | 0.336 |
| 160 | 5.41 | 0.1715 | 0.4904 | 0.9762 | 0.0008 | 0.324 |
| 161 | 5.43 | 0.2598 | 0.7684 | 1.5351 | 0.0017 | 0.207 |
| 162 | 5.50 | 0.1645 | 0.4633 | 0.9207 | 0.0003 | 0.343 |
| 163 | 5.53 | 0.0609 | 0.1735 | 0.3453 | 0.1289 | 0.526 |
| 164 | 5.55 | 0.1542 | 0.4339 | 0.8622 | 0.0036 | 0.364 |
| 165 | 5.65 | 0.1909 | 0.5340 | 1.0605 | 0.0059 | 0.295 |
| 166 | 5.65 | 0.1943 | 0.5425 | 1.0771 | 0.0010 | 0.293 |
| 167 | 5.71 | 0.1697 | 0.4748 | 0.9430 | 0.0037 | 0.333 |
| 168 | 5.81 | 0.1779 | 0.4928 | 0.9776 | 0.0174 | 0.312 |
| 169 | 5.84 | 0.0851 | 0.2359 | 0.4679 | 0.1559 | 0.406 |
| 170 | 5.87 | 0.1310 | 0.3621 | 0.7181 | 0.0088 | 0.429 |
| 171 | 5.90 | 0.2265 | 0.6188 | 1.2256 | 0.0110 | 0.253 |
| 172 | 5.95 | 0.2035 | 0.5575 | 1.1046 | 0.0018 | 0.285 |
| 173 | 6.01 | 0.0925 | 0.2555 | 0.5067 | 0.0000 | 0.623 |
| 174 | 6.04 | 0.1110 | 0.3084 | 0.6120 | 0.0242 | 0.479 |
| 175 | 6.11 | 0.2424 | 0.6716 | 1.3321 | 0.0444 | 0.222 |
| 176 | 6.14 | 0.2046 | 0.5578 | 1.1046 | 0.0505 | 0.262 |
| 177 | 6.15 | 0.1777 | 0.4861 | 0.9629 | 0.0159 | 0.317 |
| 178 | 6.28 | 0.1114 | 0.3043 | 0.6026 | 0.2019 | 0.314 |
| 179 | 6.29 | 0.1219 | 0.3313 | 0.6557 | 0.0139 | 0.461 |
| 180 | 6.33 | 0.1147 | 0.3114 | 0.6163 | 0.0169 | 0.485 |
| 181 | 6.40 | 0.1186 | 0.3201 | 0.6332 | 0.1567 | 0.334 |
| 182 | 6.59 | 0.0606 | 0.1657 | 0.3282 | 0.0000 | 0.961 |
| 183 | 6.68 | 0.0737 | 0.1941 | 0.3828 | 0.0000 | 0.820 |
| 184 | 7.48 | 0.0343 | 0.0868 | 0.1704 | 0.1196 | 0.771 |
| 185 | 7.60 | 0.0369 | 0.0918 | 0.1798 | 0.3269 | 0.380 |
| 186 | 7.62 | 0.0381 | 0.0949 | 0.1859 | 0.2993 | 0.404 |
| 187 | 7.66 | 0.0279 | 0.0691 | 0.1354 | 0.0000 | 2.30 |
| 188 | 7.72 | 0.0087 | 0.0218 | 0.0428 | the rule fails | none |
| 189 | 7.95 | 0.0079 | 0.0201 | 0.0395 | 0.0000 | 7.91 |

Over the whole mesh at 300 K, with the branches numbered by frequency and the means weighted by heat capacity:

| Branch | Mean THz | Heat capacity (kJ/(m³ K)) | Mean speed (km/s) | Mean width (THz) | Particle conductivity (mW/(m K)) |
| --- | --- | --- | --- | --- | --- |
| 1 | 0.38 | 7.9 | 0.661 | 0.0333 | 12.0 |
| 2 | 0.43 | 7.9 | 0.665 | 0.0307 | 15.2 |
| 3 | 0.50 | 7.9 | 0.402 | 0.0475 | 2.5 |
| 4 | 0.54 | 8.0 | 0.271 | 0.0478 | 2.6 |
| 5 | 0.59 | 8.0 | 0.327 | 0.0482 | 2.7 |
| 6 | 0.64 | 8.0 | 0.266 | 0.0502 | 0.9 |
| 7 | 0.67 | 8.0 | 0.194 | 0.0523 | 0.4 |
| 8 | 0.70 | 8.0 | 0.143 | 0.0537 | 0.2 |
| 9 | 0.72 | 8.0 | 0.195 | 0.0547 | 0.5 |
| 10 | 0.75 | 8.0 | 0.137 | 0.0580 | 0.2 |
| 11 | 0.77 | 8.0 | 0.138 | 0.0619 | 0.2 |
| 12 | 0.79 | 8.0 | 0.122 | 0.0682 | 0.1 |
| 13 | 0.81 | 8.0 | 0.127 | 0.0638 | 0.2 |
| 14 | 0.83 | 8.0 | 0.103 | 0.0657 | 0.1 |
| 15 | 0.85 | 8.0 | 0.097 | 0.0670 | 0.1 |
| 16 | 0.86 | 8.0 | 0.114 | 0.0663 | 0.1 |
| 17 | 0.88 | 8.0 | 0.118 | 0.0712 | 0.1 |
| 18 | 0.90 | 8.0 | 0.100 | 0.0714 | 0.1 |
| 19 | 0.91 | 8.0 | 0.108 | 0.0718 | 0.1 |
| 20 | 0.93 | 8.0 | 0.124 | 0.0757 | 0.1 |
| 21 | 0.95 | 8.0 | 0.114 | 0.0773 | 0.1 |
| 22 | 0.97 | 8.0 | 0.117 | 0.0811 | 0.1 |
| 23 | 0.98 | 8.0 | 0.102 | 0.0799 | 0.1 |
| 24 | 1.00 | 8.0 | 0.105 | 0.0830 | 0.1 |
| 25 | 1.02 | 8.0 | 0.116 | 0.0843 | 0.1 |
| 26 | 1.04 | 8.0 | 0.105 | 0.0845 | 0.1 |
| 27 | 1.06 | 8.0 | 0.103 | 0.0839 | 0.1 |
| 28 | 1.08 | 8.0 | 0.129 | 0.0818 | 0.1 |
| 29 | 1.10 | 8.0 | 0.136 | 0.0864 | 0.1 |
| 30 | 1.12 | 8.0 | 0.097 | 0.0881 | 0.1 |
| 31 | 1.14 | 8.0 | 0.108 | 0.0859 | 0.1 |
| 32 | 1.16 | 8.0 | 0.120 | 0.0865 | 0.1 |
| 33 | 1.17 | 8.0 | 0.094 | 0.0922 | 0.1 |
| 34 | 1.19 | 8.0 | 0.111 | 0.0930 | 0.1 |
| 35 | 1.21 | 8.0 | 0.103 | 0.0943 | 0.1 |
| 36 | 1.23 | 8.0 | 0.092 | 0.0945 | 0.1 |
| 37 | 1.25 | 8.0 | 0.108 | 0.0942 | 0.1 |
| 38 | 1.27 | 8.0 | 0.115 | 0.0924 | 0.1 |
| 39 | 1.29 | 8.0 | 0.100 | 0.0923 | 0.1 |
| 40 | 1.30 | 8.0 | 0.113 | 0.1023 | 0.1 |
| 41 | 1.33 | 8.0 | 0.124 | 0.0981 | 0.1 |
| 42 | 1.35 | 8.0 | 0.106 | 0.1116 | 0.1 |
| 43 | 1.37 | 8.0 | 0.120 | 0.1120 | 0.1 |
| 44 | 1.39 | 8.0 | 0.093 | 0.1207 | 0.0 |
| 45 | 1.41 | 8.0 | 0.103 | 0.1288 | 0.0 |
| 46 | 1.43 | 8.0 | 0.131 | 0.1361 | 0.1 |
| 47 | 1.46 | 8.0 | 0.113 | 0.1497 | 0.1 |
| 48 | 1.48 | 8.0 | 0.104 | 0.1480 | 0.0 |
| 49 | 1.50 | 8.0 | 0.108 | 0.1562 | 0.0 |
| 50 | 1.52 | 8.0 | 0.121 | 0.1463 | 0.1 |
| 51 | 1.54 | 8.0 | 0.112 | 0.1504 | 0.0 |
| 52 | 1.57 | 8.0 | 0.136 | 0.1453 | 0.1 |
| 53 | 1.59 | 8.0 | 0.134 | 0.1536 | 0.1 |
| 54 | 1.62 | 8.0 | 0.106 | 0.1547 | 0.0 |
| 55 | 1.65 | 8.0 | 0.133 | 0.1557 | 0.1 |
| 56 | 1.68 | 8.0 | 0.121 | 0.1670 | 0.1 |
| 57 | 1.71 | 8.0 | 0.134 | 0.1769 | 0.1 |
| 58 | 1.73 | 8.0 | 0.133 | 0.1924 | 0.1 |
| 59 | 1.76 | 8.0 | 0.124 | 0.1902 | 0.0 |
| 60 | 1.79 | 8.0 | 0.127 | 0.1840 | 0.1 |
| 61 | 1.82 | 7.9 | 0.148 | 0.1896 | 0.1 |
| 62 | 1.85 | 7.9 | 0.137 | 0.1843 | 0.1 |
| 63 | 1.87 | 7.9 | 0.106 | 0.1953 | 0.0 |
| 64 | 1.90 | 7.9 | 0.125 | 0.2011 | 0.0 |
| 65 | 1.92 | 7.9 | 0.137 | 0.2055 | 0.1 |
| 66 | 1.95 | 7.9 | 0.142 | 0.2105 | 0.1 |
| 67 | 1.98 | 7.9 | 0.116 | 0.2260 | 0.0 |
| 68 | 2.01 | 7.9 | 0.113 | 0.2370 | 0.0 |
| 69 | 2.03 | 7.9 | 0.115 | 0.2417 | 0.0 |
| 70 | 2.06 | 7.9 | 0.093 | 0.2233 | 0.0 |
| 71 | 2.09 | 7.9 | 0.098 | 0.2192 | 0.0 |
| 72 | 2.12 | 7.9 | 0.131 | 0.2323 | 0.0 |
| 73 | 2.15 | 7.9 | 0.114 | 0.2394 | 0.0 |
| 74 | 2.17 | 7.9 | 0.102 | 0.2487 | 0.0 |
| 75 | 2.20 | 7.9 | 0.115 | 0.2456 | 0.0 |
| 76 | 2.23 | 7.9 | 0.121 | 0.2385 | 0.0 |
| 77 | 2.26 | 7.9 | 0.158 | 0.2475 | 0.1 |
| 78 | 2.29 | 7.9 | 0.127 | 0.2737 | 0.0 |
| 79 | 2.32 | 7.9 | 0.115 | 0.2635 | 0.0 |
| 80 | 2.36 | 7.9 | 0.122 | 0.2670 | 0.0 |
| 81 | 2.40 | 7.9 | 0.105 | 0.3019 | 0.0 |
| 82 | 2.44 | 7.9 | 0.115 | 0.3103 | 0.0 |
| 83 | 2.48 | 7.9 | 0.103 | 0.3628 | 0.0 |
| 84 | 2.52 | 7.9 | 0.143 | 0.4931 | 0.0 |
| 85 | 2.55 | 7.9 | 0.085 | 0.6618 | 0.0 |
| 86 | 2.58 | 7.9 | 0.135 | 0.4818 | 0.0 |
| 87 | 2.63 | 7.9 | 0.096 | 0.4573 | 0.0 |
| 88 | 2.67 | 7.9 | 0.147 | 0.4067 | 0.0 |
| 89 | 2.71 | 7.9 | 0.202 | 0.3191 | 0.1 |
| 90 | 2.76 | 7.9 | 0.161 | 0.3387 | 0.0 |
| 91 | 2.79 | 7.9 | 0.100 | 0.2965 | 0.0 |
| 92 | 2.83 | 7.9 | 0.105 | 0.3417 | 0.0 |
| 93 | 2.89 | 7.9 | 0.129 | 0.3971 | 0.0 |
| 94 | 2.94 | 7.9 | 0.132 | 0.4210 | 0.0 |
| 95 | 2.98 | 7.9 | 0.107 | 0.4653 | 0.0 |
| 96 | 3.04 | 7.8 | 0.179 | 0.4418 | 0.0 |
| 97 | 3.12 | 7.8 | 0.053 | 0.3463 | 0.0 |
| 98 | 3.17 | 7.8 | 0.121 | 0.4902 | 0.0 |
| 99 | 3.20 | 7.8 | 0.089 | 0.4559 | 0.0 |
| 100 | 3.23 | 7.8 | 0.090 | 0.4520 | 0.0 |
| 101 | 3.27 | 7.8 | 0.113 | 0.3493 | 0.0 |
| 102 | 3.31 | 7.8 | 0.089 | 0.3577 | 0.0 |
| 103 | 3.34 | 7.8 | 0.126 | 0.4349 | 0.0 |
| 104 | 3.37 | 7.8 | 0.100 | 0.4195 | 0.0 |
| 105 | 3.41 | 7.8 | 0.107 | 0.4720 | 0.0 |
| 106 | 3.45 | 7.8 | 0.109 | 0.6036 | 0.0 |
| 107 | 3.49 | 7.8 | 0.075 | 0.7529 | 0.0 |
| 108 | 3.52 | 7.8 | 0.118 | 0.9429 | 0.0 |
| 109 | 3.59 | 7.8 | 0.147 | 0.7726 | 0.0 |
| 110 | 3.66 | 7.8 | 0.149 | 0.5249 | 0.0 |
| 111 | 3.70 | 7.8 | 0.096 | 0.6222 | 0.0 |
| 112 | 3.74 | 7.8 | 0.080 | 0.5292 | 0.0 |
| 113 | 3.78 | 7.8 | 0.108 | 0.6101 | 0.0 |
| 114 | 3.83 | 7.8 | 0.123 | 0.6585 | 0.0 |
| 115 | 3.87 | 7.8 | 0.167 | 0.5808 | 0.0 |
| 116 | 3.94 | 7.7 | 0.119 | 0.5694 | 0.0 |
| 117 | 3.98 | 7.7 | 0.122 | 0.5521 | 0.0 |
| 118 | 4.02 | 7.7 | 0.128 | 0.5594 | 0.0 |
| 119 | 4.06 | 7.7 | 0.126 | 0.5307 | 0.0 |
| 120 | 4.09 | 7.7 | 0.115 | 0.5128 | 0.0 |
| 121 | 4.14 | 7.7 | 0.126 | 0.5376 | 0.0 |
| 122 | 4.17 | 7.7 | 0.142 | 0.5258 | 0.0 |
| 123 | 4.21 | 7.7 | 0.091 | 0.5510 | 0.0 |
| 124 | 4.26 | 7.7 | 0.092 | 0.5827 | 0.0 |
| 125 | 4.29 | 7.7 | 0.077 | 0.5946 | 0.0 |
| 126 | 4.32 | 7.7 | 0.113 | 0.5893 | 0.0 |
| 127 | 4.35 | 7.7 | 0.107 | 0.5954 | 0.0 |
| 128 | 4.38 | 7.7 | 0.104 | 0.6036 | 0.0 |
| 129 | 4.40 | 7.7 | 0.102 | 0.5874 | 0.0 |
| 130 | 4.43 | 7.7 | 0.118 | 0.5884 | 0.0 |
| 131 | 4.45 | 7.7 | 0.099 | 0.5844 | 0.0 |
| 132 | 4.48 | 7.7 | 0.109 | 0.5757 | 0.0 |
| 133 | 4.51 | 7.7 | 0.120 | 0.5423 | 0.0 |
| 134 | 4.55 | 7.7 | 0.102 | 0.5307 | 0.0 |
| 135 | 4.57 | 7.7 | 0.100 | 0.5096 | 0.0 |
| 136 | 4.60 | 7.7 | 0.115 | 0.6227 | 0.0 |
| 137 | 4.63 | 7.6 | 0.090 | 0.5971 | 0.0 |
| 138 | 4.66 | 7.6 | 0.136 | 0.5574 | 0.0 |
| 139 | 4.71 | 7.6 | 0.155 | 0.5973 | 0.0 |
| 140 | 4.74 | 7.6 | 0.122 | 0.6016 | 0.0 |
| 141 | 4.78 | 7.6 | 0.090 | 0.6311 | 0.0 |
| 142 | 4.81 | 7.6 | 0.091 | 0.6214 | 0.0 |
| 143 | 4.84 | 7.6 | 0.082 | 0.5740 | 0.0 |
| 144 | 4.86 | 7.6 | 0.081 | 0.5470 | 0.0 |
| 145 | 4.89 | 7.6 | 0.093 | 0.5654 | 0.0 |
| 146 | 4.92 | 7.6 | 0.081 | 0.6171 | 0.0 |
| 147 | 4.96 | 7.6 | 0.121 | 0.5086 | 0.0 |
| 148 | 5.01 | 7.6 | 0.132 | 0.4738 | 0.0 |
| 149 | 5.09 | 7.6 | 0.062 | 0.3873 | 0.0 |
| 150 | 5.11 | 7.6 | 0.038 | 0.3974 | 0.0 |
| 151 | 5.13 | 7.6 | 0.057 | 0.5209 | 0.0 |
| 152 | 5.17 | 7.6 | 0.085 | 0.5825 | 0.0 |
| 153 | 5.21 | 7.6 | 0.079 | 0.4836 | 0.0 |
| 154 | 5.23 | 7.6 | 0.051 | 0.4510 | 0.0 |
| 155 | 5.25 | 7.6 | 0.076 | 0.4911 | 0.0 |
| 156 | 5.29 | 7.5 | 0.069 | 0.5517 | 0.0 |
| 157 | 5.33 | 7.5 | 0.085 | 0.5365 | 0.0 |
| 158 | 5.36 | 7.5 | 0.093 | 0.5503 | 0.0 |
| 159 | 5.39 | 7.5 | 0.122 | 0.5505 | 0.0 |
| 160 | 5.42 | 7.5 | 0.046 | 0.6083 | 0.0 |
| 161 | 5.46 | 7.5 | 0.109 | 0.5681 | 0.0 |
| 162 | 5.51 | 7.5 | 0.038 | 0.4651 | 0.0 |
| 163 | 5.53 | 7.5 | 0.028 | 0.3096 | 0.0 |
| 164 | 5.56 | 7.5 | 0.079 | 0.4649 | 0.0 |
| 165 | 5.64 | 7.5 | 0.087 | 0.5137 | 0.0 |
| 166 | 5.67 | 7.5 | 0.077 | 0.5539 | 0.0 |
| 167 | 5.72 | 7.5 | 0.081 | 0.5427 | 0.0 |
| 168 | 5.82 | 7.5 | 0.057 | 0.4437 | 0.0 |
| 169 | 5.84 | 7.4 | 0.046 | 0.3460 | 0.0 |
| 170 | 5.88 | 7.4 | 0.066 | 0.5231 | 0.0 |
| 171 | 5.90 | 7.4 | 0.084 | 0.6235 | 0.0 |
| 172 | 5.95 | 7.4 | 0.097 | 0.4638 | 0.0 |
| 173 | 6.02 | 7.4 | 0.046 | 0.3035 | 0.0 |
| 174 | 6.05 | 7.4 | 0.048 | 0.3670 | 0.0 |
| 175 | 6.11 | 7.4 | 0.044 | 0.5564 | 0.0 |
| 176 | 6.14 | 7.4 | 0.067 | 0.6497 | 0.0 |
| 177 | 6.18 | 7.4 | 0.095 | 0.5772 | 0.0 |
| 178 | 6.28 | 7.4 | 0.076 | 0.4138 | 0.0 |
| 179 | 6.31 | 7.4 | 0.095 | 0.3825 | 0.0 |
| 180 | 6.35 | 7.4 | 0.075 | 0.3318 | 0.0 |
| 181 | 6.40 | 7.3 | 0.036 | 0.4908 | 0.0 |
| 182 | 6.63 | 7.3 | 0.140 | 0.2818 | 0.0 |
| 183 | 6.71 | 7.3 | 0.159 | 0.4147 | 0.0 |
| 184 | 7.49 | 7.1 | 0.039 | 0.5606 | 0.0 |
| 185 | 7.60 | 7.1 | 0.021 | 0.4505 | 0.0 |
| 186 | 7.63 | 7.1 | 0.050 | 0.3933 | 0.0 |
| 187 | 7.67 | 7.1 | 0.048 | 0.1745 | 0.0 |
| 188 | 7.72 | 7.1 | 0.028 | the rule fails | 0.0 |
| 189 | 7.96 | 7.0 | 0.033 | 0.2311 | 0.0 |

The heat capacity comes to 1.47 MJ/(m³ K), and the last column to 0.0434 W/(m K). The mean mode moves at 0.12 km/s and has a width of 0.34 THz, against a mean spacing between branches of 7.97/189 = 0.042 THz. Weighted by the particle conductivity, the median speed is 1.00 km/s, the median lifetime 6.9 ps and the median mean free path 7.7 nm.

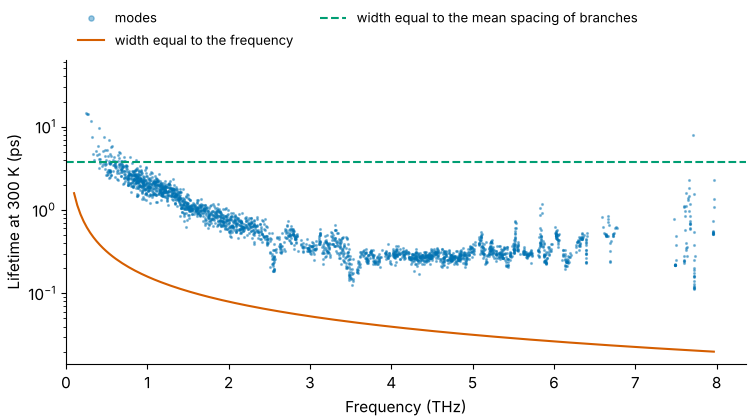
The lifetimes at 300 K of 2,500 modes of F2, picked at random from the mesh's distinct wave vectors. Modes below the dashed line overlap their neighbours, as do some above it where branches crowd. Below the solid line a mode would hardly oscillate, and none of those drawn lies there. The short lifetimes in flat branches from 7.7 THz up are probably artefacts of the rule for isotopes, which fails there.

#### The conductivity

Conductivities are in W/(m K). x, y and z are the Cartesian axes in which the conventional cell's unit vectors are a = (1.000, 0.001, −0.005), b = (−0.351, 0.936, −0.006), c = (−0.267, −0.390, 0.881).

| T (K) | xx | yy | zz | yz | xz | xy | Mean as particles | Mean between branches | Mean in total | Width ÷ frequency, capped at 100%, mean by heat capacity |
| --- | --- | --- | --- | --- | --- | --- | --- | --- | --- | --- |
| 50 | 0.404 | 0.356 | 0.429 | −0.020 | 0.017 | −0.021 | 0.320 | 0.076 | 0.396 | 1.5% |
| 100 | 0.280 | 0.259 | 0.278 | −0.013 | 0.017 | −0.014 | 0.138 | 0.134 | 0.272 | 3.4% |
| 150 | 0.257 | 0.239 | 0.248 | −0.012 | 0.017 | −0.010 | 0.089 | 0.159 | 0.248 | 5.2% |
| 200 | 0.249 | 0.231 | 0.237 | −0.011 | 0.016 | −0.008 | 0.066 | 0.173 | 0.239 | 6.9% |
| 300 | 0.246 | 0.225 | 0.230 | −0.011 | 0.015 | −0.003 | 0.043 | 0.190 | 0.234 | 10.4% |
| 400 | 0.248 | 0.222 | 0.230 | −0.012 | 0.014 | 0.000 | 0.032 | 0.201 | 0.233 | 13.9% |
| 500 | 0.251 | 0.222 | 0.232 | −0.013 | 0.013 | 0.002 | 0.026 | 0.209 | 0.235 | 17.3% |
| 600 | 0.254 | 0.222 | 0.235 | −0.013 | 0.013 | 0.004 | 0.022 | 0.215 | 0.237 | 20.8% |
| 750 | 0.259 | 0.222 | 0.239 | −0.014 | 0.012 | 0.006 | 0.017 | 0.223 | 0.240 | 26.0% |
| 900 | 0.263 | 0.223 | 0.243 | −0.015 | 0.011 | 0.008 | 0.014 | 0.228 | 0.243 | 31.2% |

At 300 K the principal values are 0.214, 0.229 and 0.258, and the terms between branches give 81% of the mean. From 300 to 600 K the mean goes as T to the power 0.02, where particles with a classical heat capacity would give −1. The value at 50 K hangs on few modes, and is the least sure.

With the heat capacity C, the mean conductivity gives the diffusivity κ/C, which sets how fast a change of temperature spreads, and the effusivity √(κC), which sets how much heat a surface takes up.

| T (K) | κ (W/(m K)) | C (MJ/(m³ K)) | Diffusivity (mm²/s) | Effusivity (W √s/(m² K)) |
| --- | --- | --- | --- | --- |
| 100 | 0.272 | 1.20 | 0.227 | 570 |
| 300 | 0.234 | 1.47 | 0.159 | 590 |
| 600 | 0.237 | 1.50 | 0.158 | 600 |

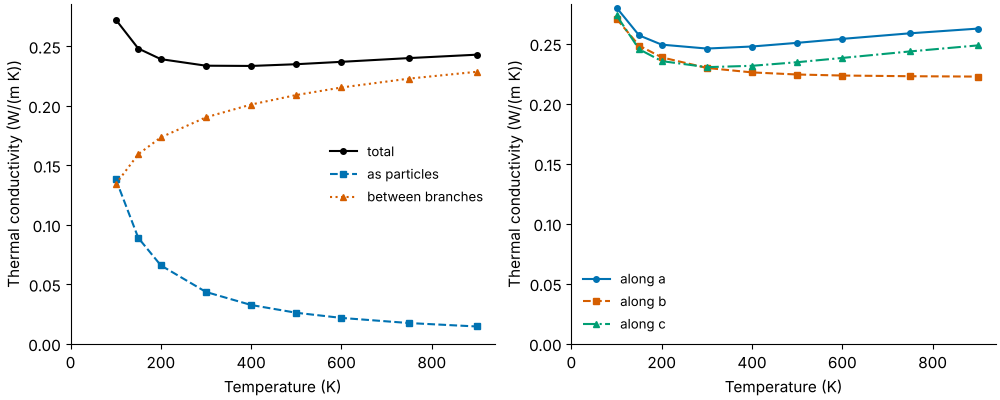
The lattice's thermal conductivity of F2, from the first run (on a mesh, with Lorentzian lines), as the mean over directions with its two parts (left), and in total along the conventional cell's axes (right).

#### Which phonons carry it

| Frequency (THz) | Particle conductivity at 300 K (mW/(m K)) |
| --- | --- |
| 0.00 to 0.40 | 20.9 |
| 0.40 to 0.80 | 16.6 |
| 0.80 to 1.20 | 2.1 |
| 1.20 to 1.59 | 1.2 |
| 1.59 to 1.99 | 0.8 |
| 1.99 to 2.39 | 0.4 |
| 2.39 to 2.79 | 0.3 |
| 2.79 to 3.19 | 0.1 |
| 3.19 to 3.59 | 0.1 |
| 3.59 to 3.98 | 0.1 |
| 3.98 to 4.38 | 0.1 |
| 4.38 to 4.78 | 0.2 |
| 4.78 to 5.18 | 0.1 |
| 5.18 to 5.58 | 0.1 |
| 5.58 to 5.98 | 0.1 |
| 5.98 to 6.38 | 0.0 |
| 6.38 to 6.77 | 0.1 |
| 6.77 to 7.17 | 0.0 |
| 7.17 to 7.57 | 0.0 |
| 7.57 to 7.97 | 0.0 |

| Mean free path up to (nm) | Share of the particle conductivity |
| --- | --- |
| 0.030 | 0.3% |
| 0.060 | 1.6% |
| 0.12 | 3.8% |
| 0.24 | 7.7% |
| 0.48 | 13.0% |
| 0.96 | 17.4% |
| 1.9 | 23.8% |
| 3.9 | 32.2% |
| 7.7 | 49.2% |
| 15 | 77.3% |
| 31 | 91.4% |

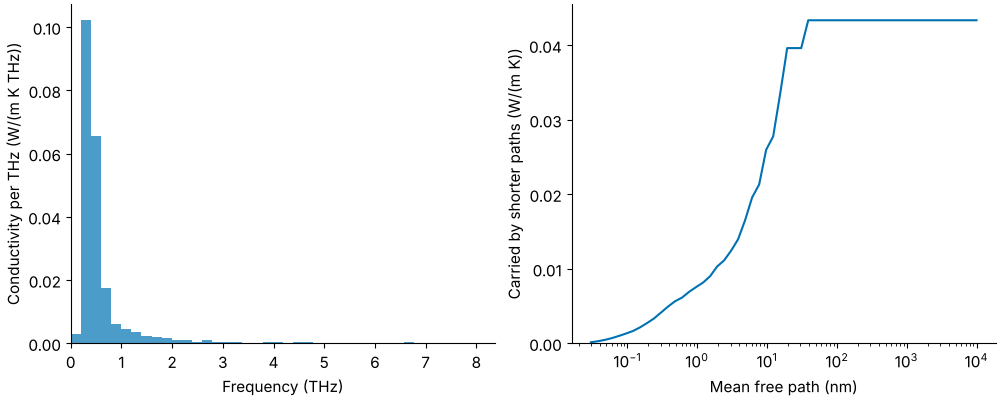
Which phonons of F2 carry the particle part of the conductivity at 300 K, by frequency (left) and accumulated over mean free path (right). Half of it comes from under 0.4 THz, and half from paths shorter than 7.7 nm.

Walls a distance L apart add a rate of about v/L to each mode. This is the mean conductivity with them, taking the terms between branches as unchanged, beside that of an isotopically pure crystal.

| T (K) | Large crystal | L = 10 nm | L = 30 nm | L = 100 nm | L = 1,000 nm | No isotopes |
| --- | --- | --- | --- | --- | --- | --- |
| 100 | 0.272 | 0.188 | 0.215 | 0.244 | 0.268 | 0.273 |
| 300 | 0.234 | 0.217 | 0.225 | 0.230 | 0.233 | 0.234 |
| 600 | 0.237 | 0.231 | 0.234 | 0.236 | 0.237 | 0.237 |

#### Convergence

At 300 K, as means over directions in W/(m K):

| Run | Wave vectors | Range of the constants (Å) | As particles | Between branches | Total |
| --- | --- | --- | --- | --- | --- |
| Main | 64 | 6.63 | 0.043 | 0.190 | 0.234 |
| Coarser mesh | 27 | 6.63 | 0.035 | 0.190 | 0.225 |
| Coarser mesh and shorter range | 27 | 5.44 | 0.034 | 0.190 | 0.224 |

The runs' differences give an error bar on the mean at 300 K. Where the finer mesh gives more, what a mesh misses is taken to go as its spacing.

| Source | Arithmetic | Change (W/(m K)) |
| --- | --- | --- |
| Mesh, carried on to an endless one | (0.234 − 0.225)/(∛(64/27) − 1) | 0.027 |
| Range of the constants | 0.224 − 0.225 | −0.001 |

The root of the sum of their squares is 0.027 W/(m K).

A finite mesh misses the longest sound waves, and relaxation times treat collisions that keep the crystal momentum as if they resisted the flow. Both tend to make the value too low, and leaving out four-phonon scattering and defects makes it too high.

### The polymorph's values

At 300 K the mean is 0.23 ± 0.03 W/(m K). That bar is the mean's alone, and covers the mesh and the range of the third-order constants, but those constants weren't tested against DFT for F2. It doesn't cover the harmonic supercell's size, four-phonon scattering, the shift of frequencies with temperature or defects, which may matter more.

At 300 K F2 conducts 0.246, 0.230 and 0.230 W/(m K) along its conventional axes a, b and c. Half of its particle part comes from mean free paths under 7.7 nm, and grains of 30 nm would bring the mean down to 0.225 W/(m K).

In F2 the modes' widths at 300 K average 10% of their frequencies, counting none as over 100%, and modes wider than their frequency hold 0.0% of the heat capacity. The theory takes the widths to be small, so the value is far rougher than its bar. For these phonons DFT's structure of F2 was relaxed afresh in the learned potential, which changed it by 0.6% in volume and up to 0.98 Å in an atom's place. The phonons are those of the result, which can differ from the search's structure too. In F2 50% of the rms force at 300 K isn't harmonic, so its values at that temperature and above are rough. No separate long-range electric term is added to the phonons, so the splitting of longitudinal from transverse optical modes is missing at Γ and rough near it. The values are for a perfect crystal, and assume that the phase survives at each temperature.

The terms between branches here have Lorentzian lines, which overstate the pairs of modes that lie far apart in frequency. A rough test took the modes as damped oscillators instead, with 16 wave vectors, a small supercell and the widths found before. At 300 K it lowers the mean conductivity of F2 by 9%, or 10% in the worst direction. So the values with Lorentzians are probably too high by about that much, which their bars don't cover.

## Inelastic neutron scattering of polymorph F2

The phonons here are calculated in the learned interatomic potential that was used for the structure search.

A neutron that creates a phonon loses that phonon's energy, so the scattering at each momentum transfer Q maps the spectrum. For one mode of angular frequency ω and eigenvector e, the strength is |Σ b·exp(−Q·U·Q/2)·(Q·e)/√m|²·(n + 1)·ħ/(2ω). Σ runs over the primitive cell's N atoms, b is the natural element's coherent scattering length in pymatgen's table, U the atom's mean square displacement, m its mass and n the mode's occupation. The dynamical matrix is taken at Q with the atoms' positions in its phases, so e already holds the phase factor through which the atoms interfere. S(Q, E) is the sum of the strengths in an energy bin, averaged over the directions of Q, and divided by N and by the bin's width. Modes under 0.1 THz are left out.

Polymorph F2's values are those of ordering F2-1 (P1, 63 atoms) alone. It stands for 100% of the weight at 300 K, which is its own and that of any other orderings that weren't calculated and are assigned to it. It is periodic, so disorder among the sites isn't included.

### Polymorph F2

The phonons are the learned potential's, from a supercell of 252 atoms. In each of 40 shells of Q, 0.25 1/Å thick, 100 vectors were drawn at random. The table gives S(Q, E) in thousandths of fm² per meV and atom, averaged over ranges of Q in 1/Å. Empty rows are skipped. Below the optical modes the scattering comes from few of the vectors, and is the least sure. Warming fills the low modes, but its thermal factor also weakens every one-phonon line, so the warm spectrum can lie under the cold one at high energies.

| Energy (meV) | 20 K, Q 0 to 2 | 20 K, Q 2 to 4 | 20 K, Q 4 to 6 | 20 K, Q 6 to 8 | 20 K, Q 8 to 10 | 300 K, Q 2 to 10 |
| --- | --- | --- | --- | --- | --- | --- |
| 0.0 to 0.9 | 3.1 | 52.2 | 84.0 | 130.9 | 166.4 | 367.6 |
| 0.9 to 1.7 | 18.0 | 106.3 | 203.4 | 409.7 | 690.6 | 754.8 |
| 1.7 to 2.6 | 24.4 | 226.3 | 558.0 | 960.9 | 1417.1 | 1354.2 |
| 2.6 to 3.4 | 26.7 | 289.5 | 702.2 | 1225.3 | 1769.7 | 1502.4 |
| 3.4 to 4.3 | 29.2 | 295.6 | 698.3 | 1213.5 | 1793.5 | 1272.3 |
| 4.3 to 5.1 | 17.5 | 207.1 | 505.4 | 849.7 | 1219.5 | 824.1 |
| 5.1 to 6.0 | 12.7 | 157.3 | 369.2 | 632.6 | 926.4 | 565.5 |
| 6.0 to 6.9 | 10.0 | 115.6 | 277.0 | 479.5 | 689.9 | 377.8 |
| 6.9 to 7.7 | 7.2 | 77.2 | 189.3 | 327.3 | 474.2 | 251.7 |
| 7.7 to 8.6 | 7.2 | 74.2 | 181.1 | 311.4 | 444.7 | 223.1 |
| 8.6 to 9.4 | 5.9 | 59.2 | 147.3 | 266.0 | 373.2 | 179.2 |
| 9.4 to 10.3 | 4.9 | 41.2 | 107.4 | 194.7 | 264.7 | 127.6 |
| 10.3 to 11.1 | 4.7 | 35.1 | 85.6 | 160.9 | 224.1 | 95.6 |
| 11.1 to 12.0 | 3.8 | 28.7 | 70.6 | 126.4 | 186.5 | 76.0 |
| 12.0 to 12.9 | 2.6 | 18.9 | 48.4 | 85.3 | 126.1 | 47.3 |
| 12.9 to 13.7 | 4.0 | 29.1 | 74.4 | 132.7 | 194.5 | 72.7 |
| 13.7 to 14.6 | 4.1 | 28.4 | 73.4 | 130.8 | 185.6 | 68.0 |
| 14.6 to 15.4 | 3.1 | 17.5 | 42.4 | 78.3 | 111.6 | 36.1 |
| 15.4 to 16.3 | 3.8 | 19.1 | 48.9 | 88.0 | 126.5 | 38.1 |
| 16.3 to 17.1 | 4.2 | 22.2 | 57.2 | 96.6 | 140.0 | 43.7 |
| 17.1 to 18.0 | 4.4 | 22.5 | 56.8 | 99.6 | 140.9 | 40.2 |
| 18.0 to 18.8 | 5.7 | 28.9 | 72.2 | 127.5 | 177.2 | 50.7 |
| 18.8 to 19.7 | 4.6 | 22.0 | 56.3 | 92.0 | 138.7 | 38.1 |
| 19.7 to 20.6 | 4.7 | 22.3 | 61.3 | 105.2 | 146.8 | 41.1 |
| 20.6 to 21.4 | 3.2 | 16.1 | 43.6 | 75.7 | 106.6 | 29.7 |
| 21.4 to 22.3 | 4.6 | 20.3 | 56.4 | 96.2 | 137.1 | 35.6 |
| 22.3 to 23.1 | 3.7 | 17.1 | 44.9 | 77.3 | 113.0 | 29.3 |
| 23.1 to 24.0 | 2.2 | 8.3 | 23.8 | 39.7 | 56.9 | 13.8 |
| 24.0 to 24.8 | 3.1 | 14.1 | 36.9 | 65.7 | 92.9 | 21.6 |
| 24.8 to 25.7 | 3.4 | 13.9 | 38.6 | 68.3 | 96.2 | 21.8 |
| 25.7 to 26.6 | 2.9 | 10.5 | 31.8 | 55.4 | 78.6 | 18.3 |
| 26.6 to 27.4 | 0.2 | 1.0 | 2.7 | 5.3 | 6.6 | 1.9 |
| 27.4 to 28.3 | 0.7 | 3.8 | 9.9 | 16.3 | 23.8 | 7.1 |
| 30.8 to 31.7 | 1.4 | 4.4 | 13.7 | 27.5 | 36.9 | 9.2 |
| 31.7 to 32.6 | 0.8 | 2.7 | 8.1 | 16.7 | 25.8 | 5.2 |
| 32.6 to 33.4 | 0.5 | 2.0 | 5.7 | 12.4 | 16.8 | 3.0 |

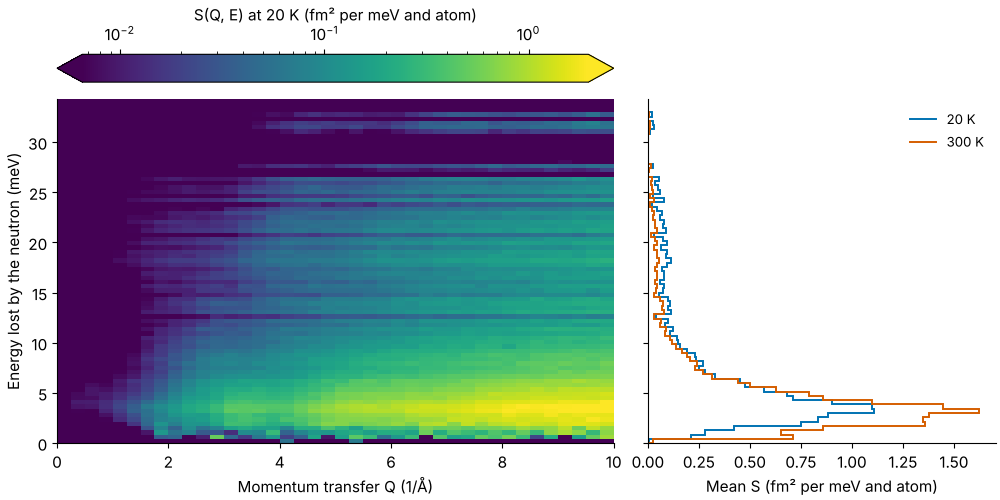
The coherent one-phonon scattering by a powder of F2 at 20 K (left, on a logarithmic scale), and its mean over Q from 2 to 10 1/Å at two temperatures (right). The speckle comes from sampling 100 vectors in each shell of Q.

These are the peaks of the mean spectrum at 20 K. A peak is a bin, 0.43 meV wide, that stands over three combined standard errors above the dip between it and any higher one. The search starts after the first bin that lies wholly above 0.1 THz, and at most the ten highest are listed.

| Energy (meV) | THz | S (fm² per meV and atom) | Standard error of S over ten batches of directions |
| --- | --- | --- | --- |
| 3.2 | 0.78 | 1.1107 | ±0.0088 |
| 7.9 | 1.92 | 0.2688 | ±0.0040 |
| 11.4 | 2.74 | 0.1207 | ±0.0014 |
| 12.2 | 2.95 | 0.0978 | ±0.0017 |
| 13.1 | 3.16 | 0.1156 | ±0.0011 |
| 13.9 | 3.37 | 0.1099 | ±0.0011 |
| 15.6 | 3.78 | 0.0807 | ±0.0012 |
| 18.2 | 4.40 | 0.1130 | ±0.0016 |
| 19.9 | 4.82 | 0.0945 | ±0.0010 |
| 21.2 | 5.13 | 0.0888 | ±0.0009 |

### Limits

As a test, six supercells were drawn from the harmonic phonons' own distribution of displacements, with zero-point motion. This is the rms force that the harmonic constants miss in them, as a share of the whole, at the first of 100, 300 and 600 K where it passes 40%. A large share need not shift an element's mean frequency much.

| T (K) | All atoms of F2 | Na | Ca | Cu | Br | Pd | Hg |
| --- | --- | --- | --- | --- | --- | --- | --- |
| 300 | 50% | 43% | 33% | 69% | 48% | 22% | 40% |

The bars cover the sampling alone. Incoherent scattering, absorption, scattering by several phonons and the modes' widths are left out, as is which Q and E an instrument can reach. For these phonons DFT's structure of F2 was relaxed afresh in the learned potential, which changed it by 0.6% in volume and up to 0.98 Å in an atom's place. The phonons are those of the result, which can differ from the search's structure too. In F2 50% of the rms force at 300 K isn't harmonic, so its values at that temperature and above are rough. No separate long-range electric term is added to the phonons, so the splitting of longitudinal from transverse optical modes is missing at Γ and rough near it. Neutrons are strongly absorbed by natural Hg, and that absorption is left out.

## Powder patterns and thermal motion of polymorph F2

DFT here is VASP in r²SCAN+rVV10.

The phonons here are calculated in the learned interatomic potential that was used for the structure search.

A powder pattern is how a laboratory would recognise the phase. The lines' places follow from the cell by Bragg's law, λ = 2d sin θ, and their strengths from the structure factor F = Σ f·exp(−2π² g·U·g)·exp(2πi g·r), summed over the atoms. Here g is the reciprocal vector of length 1/d, r an atom's place, U its tensor of mean square displacements, and f its scattering strength. For X-rays f starts at the atomic number and falls with sin θ/λ, and for neutrons it's a fixed length, which doesn't grow with the atomic number. Both come from standard tables for neutral, natural atoms. The wavelength is set to λ = 1.5406 Å (copper Kα₁) throughout.

Polymorph F2's values are those of ordering F2-1 (P1, 63 atoms) alone. It stands for 100% of the weight at 300 K, which is its own and that of any other orderings that weren't calculated and are assigned to it. It is periodic, so disorder among the sites isn't included.

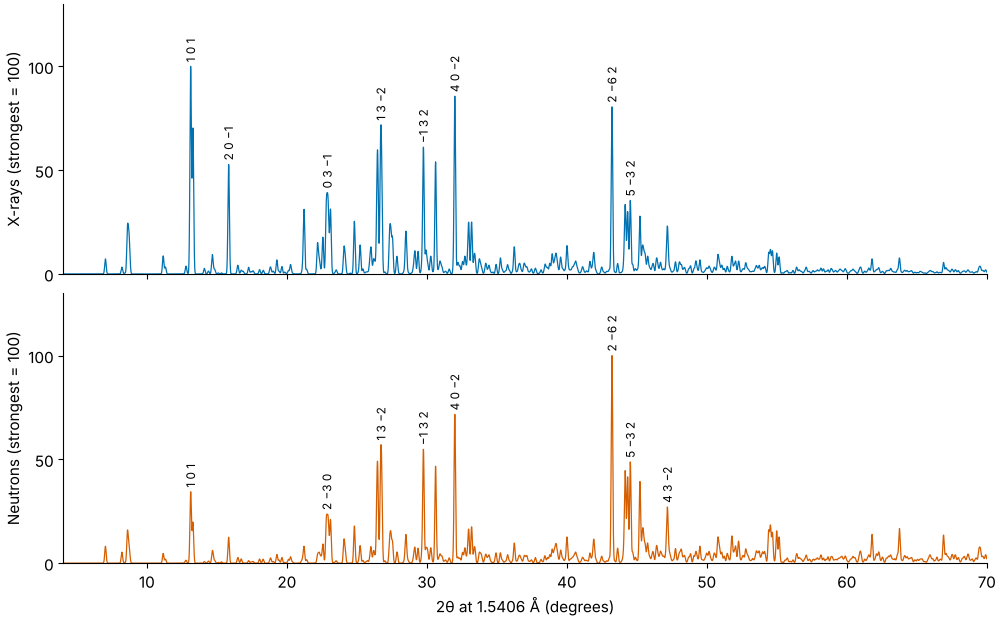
The calculated powder pattern of F2, for X-rays (top) and neutrons (bottom). Lines are given a full width of 0.12°, and some strong peaks are labelled, in the conventional cell of F2, by the reflection that adds the most at their top.

### Polymorph F2

DFT's static cell, in P1, has a = 11.890, b = 12.390 and c = 14.100 Å, with α = 105.7°, β = 105.5° and γ = 110.6°. The thermal strain comes from the learned potential's phonons in twelve strained cells. To first order it is the elastic compliance times Σ E·γ/V, where E is a mode's energy with its zero-point part, γ its Grüneisen tensor and V the volume. At 300 K that gives 0.65%, 1.34% and 0.60% along a, b and c. The cell then has a = 11.967, b = 12.557 and c = 14.185 Å, with α = 105.5°, β = 105.2° and γ = 110.9°, which is 2.7% larger in volume. The fractional coordinates are left as DFT's.

#### Thermal motion

An atom of mass m has U = Σ E·e·e*/(m·ω²), averaged over the mesh's wave vectors and summed over the branches, where E is a mode's energy with its zero-point part and e the atom's part of its eigenvector. These come from the learned potential's harmonic phonons, on a mesh of 6×6×6. A finite mesh misses a little of the longest waves' motion. At 300 K the distinct sites have the following, in Å², with B = 8π²U for the mean.

| Element and Wyckoff letter | x | y | z | Least U | Middle | Greatest | Mean U | B |
| --- | --- | --- | --- | --- | --- | --- | --- | --- |
| Na a | 0.8848 | 0.0807 | 0.8584 | 0.0258 | 0.0427 | 0.0490 | 0.0391 | 3.09 |
| Na a | 0.7210 | 0.5729 | 0.5196 | 0.0287 | 0.0344 | 0.0406 | 0.0345 | 2.73 |
| Na a | 0.3821 | 0.5675 | 0.8428 | 0.0240 | 0.0435 | 0.0475 | 0.0384 | 3.03 |
| Na a | 0.2515 | 0.7874 | 0.5346 | 0.0265 | 0.0464 | 0.0666 | 0.0465 | 3.67 |
| Na a | 0.7372 | 0.9112 | 0.5171 | 0.0246 | 0.0348 | 0.0390 | 0.0328 | 2.59 |
| Na a | 0.7191 | 0.2289 | 0.5143 | 0.0279 | 0.0311 | 0.0498 | 0.0362 | 2.86 |
| Na a | 0.8881 | 0.7300 | 0.8490 | 0.0246 | 0.0365 | 0.0502 | 0.0371 | 2.93 |
| Na a | 0.5669 | 0.0717 | 0.1803 | 0.0274 | 0.0322 | 0.0393 | 0.0330 | 2.60 |
| Na a | 0.5548 | 0.4143 | 0.1708 | 0.0281 | 0.0290 | 0.0409 | 0.0327 | 2.58 |
| Ca a | 0.5598 | 0.7389 | 0.1877 | 0.0197 | 0.0203 | 0.0290 | 0.0230 | 1.82 |
| Cu a | 0.8620 | 0.4365 | 0.9902 | 0.0301 | 0.0520 | 0.0804 | 0.0542 | 4.28 |
| Cu a | 0.5479 | 0.1783 | 0.8881 | 0.0310 | 0.0451 | 0.0817 | 0.0526 | 4.15 |
| Cu a | 0.2109 | 0.1344 | 0.6886 | 0.0306 | 0.0472 | 0.0683 | 0.0487 | 3.84 |
| Cu a | 0.4279 | 0.3015 | 0.3191 | 0.0303 | 0.0345 | 0.0639 | 0.0429 | 3.39 |
| Cu a | 0.1893 | 0.7802 | 0.1772 | 0.0293 | 0.0392 | 0.1157 | 0.0614 | 4.85 |
| Cu a | 0.3323 | 0.5557 | 0.4974 | 0.0290 | 0.0470 | 0.1163 | 0.0641 | 5.06 |
| Cu a | 0.1774 | 0.4584 | 0.1944 | 0.0358 | 0.0390 | 0.0591 | 0.0446 | 3.53 |
| Cu a | 0.1776 | 0.3813 | 0.9342 | 0.0321 | 0.0427 | 0.0757 | 0.0501 | 3.96 |
| Cu a | 0.1939 | 0.1117 | 0.1793 | 0.0308 | 0.0398 | 0.0701 | 0.0469 | 3.70 |
| Br a | 0.9828 | 0.9869 | 0.0158 | 0.0239 | 0.0295 | 0.0338 | 0.0291 | 2.30 |
| Br a | 0.7693 | 0.1393 | 0.6830 | 0.0214 | 0.0265 | 0.0379 | 0.0286 | 2.26 |
| Br a | 0.4818 | 0.7766 | 0.5161 | 0.0212 | 0.0238 | 0.0459 | 0.0303 | 2.39 |
| Br a | 0.0017 | 0.9889 | 0.5338 | 0.0219 | 0.0282 | 0.0817 | 0.0439 | 3.47 |
| Br a | 0.0077 | 0.3448 | 0.0123 | 0.0253 | 0.0295 | 0.0341 | 0.0296 | 2.34 |
| Br a | 0.7800 | 0.4725 | 0.6825 | 0.0222 | 0.0290 | 0.0321 | 0.0278 | 2.19 |
| Br a | 0.4659 | 0.1187 | 0.5322 | 0.0232 | 0.0303 | 0.0340 | 0.0292 | 2.30 |
| Br a | 0.9894 | 0.3264 | 0.5354 | 0.0280 | 0.0349 | 0.0644 | 0.0424 | 3.35 |
| Br a | 0.9779 | 0.6601 | 0.0250 | 0.0282 | 0.0315 | 0.0342 | 0.0313 | 2.47 |
| Br a | 0.7869 | 0.8176 | 0.6866 | 0.0201 | 0.0246 | 0.0295 | 0.0247 | 1.95 |
| Br a | 0.4522 | 0.4371 | 0.4889 | 0.0234 | 0.0259 | 0.0332 | 0.0275 | 2.17 |
| Br a | 0.0007 | 0.6716 | 0.5525 | 0.0222 | 0.0275 | 0.0661 | 0.0386 | 3.05 |
| Br a | 0.3336 | 0.6615 | 0.6725 | 0.0202 | 0.0245 | 0.0442 | 0.0296 | 2.34 |
| Br a | 0.1238 | 0.7986 | 0.3353 | 0.0248 | 0.0296 | 0.0518 | 0.0354 | 2.79 |
| Br a | 0.8035 | 0.4540 | 0.1560 | 0.0213 | 0.0301 | 0.0745 | 0.0420 | 3.31 |
| Br a | 0.3172 | 0.6711 | 0.2187 | 0.0228 | 0.0254 | 0.0609 | 0.0364 | 2.87 |
| Br a | 0.3362 | 0.0201 | 0.7097 | 0.0193 | 0.0352 | 0.0432 | 0.0326 | 2.57 |
| Br a | 0.1374 | 0.1480 | 0.3383 | 0.0234 | 0.0309 | 0.0396 | 0.0313 | 2.47 |
| Br a | 0.7889 | 0.7926 | 0.1435 | 0.0266 | 0.0283 | 0.0642 | 0.0397 | 3.14 |
| Br a | 0.3181 | 0.9971 | 0.2070 | 0.0197 | 0.0253 | 0.0451 | 0.0300 | 2.37 |
| Br a | 0.3121 | 0.3295 | 0.6752 | 0.0214 | 0.0307 | 0.0431 | 0.0317 | 2.50 |
| Br a | 0.1285 | 0.4794 | 0.3504 | 0.0212 | 0.0290 | 0.0372 | 0.0292 | 2.30 |
| Br a | 0.8033 | 0.1342 | 0.1429 | 0.0281 | 0.0391 | 0.0678 | 0.0450 | 3.55 |
| Br a | 0.2902 | 0.3222 | 0.1763 | 0.0196 | 0.0246 | 0.0354 | 0.0265 | 2.10 |
| Br a | 0.6423 | 0.3193 | 0.3446 | 0.0215 | 0.0225 | 0.0279 | 0.0240 | 1.89 |
| Br a | 0.4213 | 0.4888 | 0.0184 | 0.0207 | 0.0240 | 0.0306 | 0.0251 | 1.98 |
| Br a | 0.1361 | 0.1620 | 0.8357 | 0.0222 | 0.0261 | 0.0336 | 0.0273 | 2.16 |
| Br a | 0.6407 | 0.3819 | 0.8907 | 0.0227 | 0.0312 | 0.0458 | 0.0332 | 2.62 |
| Br a | 0.6717 | 0.6596 | 0.3468 | 0.0200 | 0.0241 | 0.0423 | 0.0288 | 2.27 |
| Br a | 0.4621 | 0.8171 | 0.0186 | 0.0226 | 0.0250 | 0.0316 | 0.0264 | 2.08 |
| Br a | 0.1173 | 0.4882 | 0.8249 | 0.0256 | 0.0315 | 0.0383 | 0.0318 | 2.51 |
| Br a | 0.6292 | 0.6804 | 0.8318 | 0.0221 | 0.0243 | 0.0771 | 0.0412 | 3.25 |
| Br a | 0.6663 | 0.9900 | 0.3456 | 0.0193 | 0.0241 | 0.0498 | 0.0311 | 2.45 |
| Br a | 0.4639 | 0.1610 | 0.0245 | 0.0234 | 0.0240 | 0.0321 | 0.0265 | 2.09 |
| Br a | 0.1420 | 0.8184 | 0.8410 | 0.0271 | 0.0331 | 0.0359 | 0.0320 | 2.53 |
| Br a | 0.6254 | 0.0231 | 0.8481 | 0.0233 | 0.0276 | 0.0477 | 0.0329 | 2.59 |
| Pd a | 0.5501 | 0.0744 | 0.6902 | 0.0190 | 0.0223 | 0.0248 | 0.0220 | 1.74 |
| Pd a | 0.5602 | 0.7387 | 0.6802 | 0.0186 | 0.0205 | 0.0246 | 0.0213 | 1.68 |
| Hg a | 0.5425 | 0.3723 | 0.6747 | 0.0217 | 0.0421 | 0.0459 | 0.0366 | 2.89 |
| Hg a | 0.9730 | 0.9295 | 0.3329 | 0.0302 | 0.0405 | 0.0515 | 0.0407 | 3.22 |
| Hg a | 0.9272 | 0.2310 | 0.3398 | 0.0300 | 0.0394 | 0.0516 | 0.0403 | 3.18 |
| Hg a | 0.9210 | 0.5781 | 0.3531 | 0.0215 | 0.0514 | 0.0728 | 0.0486 | 3.84 |
| Hg a | 0.2079 | 0.7110 | 0.9892 | 0.0264 | 0.0408 | 0.0682 | 0.0452 | 3.57 |
| Hg a | 0.2077 | 0.0525 | 0.9810 | 0.0275 | 0.0371 | 0.0683 | 0.0443 | 3.50 |

| T (K) | Mean U of Na | Mean U of Ca | Mean U of Cu | Mean U of Br | Mean U of Pd | Mean U of Hg |
| --- | --- | --- | --- | --- | --- | --- |
| 0 | 0.0061 | 0.0032 | 0.0046 | 0.0031 | 0.0019 | 0.0024 |
| 100 | 0.0137 | 0.0085 | 0.0178 | 0.0111 | 0.0075 | 0.0144 |
| 200 | 0.0249 | 0.0156 | 0.0347 | 0.0215 | 0.0145 | 0.0285 |
| 300 | 0.0367 | 0.0230 | 0.0517 | 0.0320 | 0.0216 | 0.0426 |
| 400 | 0.0486 | 0.0305 | 0.0688 | 0.0426 | 0.0288 | 0.0568 |
| 600 | 0.0725 | 0.0455 | 0.1031 | 0.0638 | 0.0431 | 0.0851 |
| 900 | 0.1086 | 0.0681 | 0.1546 | 0.0956 | 0.0646 | 0.1277 |

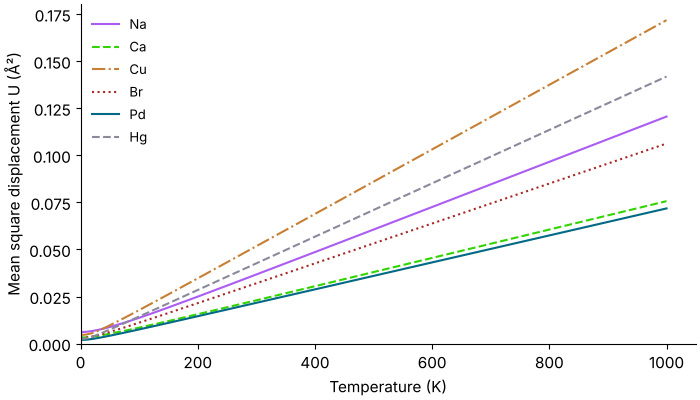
The harmonic mean square displacement along one direction in F2, averaged over directions and over each element's atoms. What remains at 0 K is zero-point motion.

#### The strongest X-ray line, worked through

For 1 0 1, d = 6.7389 Å, so 2θ = 13.13° and sin θ/λ = 0.0742 per Å. Each element's sum is over its atoms in the calculated cell of 63, and holds their phases and thermal factors.

| Element | f (electrons) | Sum, real part | Imaginary part |
| --- | --- | --- | --- |
| Na | 10.19 | 0.219 | −0.980 |
| Ca | 18.25 | −0.015 | −0.991 |
| Cu | 27.87 | −0.311 | −0.086 |
| Br | 33.51 | 0.050 | −0.394 |
| Pd | 44.36 | 0.120 | 1.978 |
| Hg | 77.71 | 0.296 | 5.682 |

Adding f times each sum gives |F| = 486.1 electrons. The line's strength is |F|² times the number of equivalent reflections, 2, times the Lorentz and polarisation factor (1 + cos²2θ)/(sin²θ·cos θ) = 150.1. Neutrons have the same form without the factor 1 + cos²2θ.

#### Lines

From 2θ = 3.1° to 70°, 477 distinct reflections reach 1% of the strongest for X-rays or for neutrons. These are the 150 strongest. Reflections that overlap are listed apart.

| h k l | d (Å) | 2θ (°) | Equivalents | X-ray F (electrons) | X-ray strength (strongest = 100) | Neutron F (fm) | Neutron strength (strongest = 100) |
| --- | --- | --- | --- | --- | --- | --- | --- |
| 0 0 1 | 12.5449 | 7.04 | 2 | 70.6 | 7.4 | 19.7 | 11.5 |
| 0 1 0 | 10.7497 | 8.22 | 2 | 55.5 | 3.4 | 18.5 | 7.5 |
| 1 0 0 | 10.2611 | 8.61 | 2 | 142.0 | 20.0 | 31.7 | 19.9 |
| 1 0 −1 | 10.1623 | 8.69 | 2 | 117.2 | 13.4 | 20.6 | 8.3 |
| 1 −1 0 | 10.0864 | 8.76 | 2 | 102.0 | 10.0 | 17.4 | 5.8 |
| −1 1 1 | 7.9176 | 11.17 | 2 | 123.0 | 8.9 | 23.6 | 6.6 |
| 1 −1 1 | 7.8050 | 11.33 | 2 | 77.4 | 3.4 | 15.3 | 2.7 |
| 0 1 1 | 6.9097 | 12.80 | 2 | 91.7 | 3.7 | 13.6 | 1.7 |
| 1 0 1 | 6.7389 | 13.13 | 2 | 486.1 | 100.0 | 72.3 | 44.9 |
| 0 1 −2 | 6.7119 | 13.18 | 2 | 92.0 | 3.6 | 25.9 | 5.7 |
| 1 0 −2 | 6.6553 | 13.29 | 2 | 415.6 | 71.3 | 56.9 | 27.2 |
| 1 −2 0 | 6.0336 | 14.67 | 2 | 154.1 | 8.0 | 29.0 | 5.8 |
| 1 1 −2 | 6.0106 | 14.73 | 2 | 86.5 | 2.5 | 24.8 | 4.2 |
| 2 0 −1 | 5.5896 | 15.84 | 2 | 433.0 | 54.1 | 54.5 | 17.6 |
| 1 0 2 | 4.6003 | 19.28 | 2 | 154.7 | 4.6 | 32.0 | 4.1 |
| 1 2 −1 | 4.5144 | 19.65 | 2 | 140.7 | 3.7 | 31.5 | 3.8 |
| 2 1 −2 | 4.3787 | 20.26 | 2 | 163.5 | 4.6 | 34.1 | 4.3 |
| 0 0 3 | 4.1816 | 21.23 | 2 | 423.7 | 28.4 | 54.6 | 10.0 |
| 1 −3 0 | 4.0027 | 22.19 | 2 | 316.3 | 14.4 | 42.2 | 5.5 |
| −3 1 1 | 3.9857 | 22.29 | 2 | 194.3 | 5.4 | 39.7 | 4.8 |
| 2 1 0 | 3.9750 | 22.35 | 2 | 149.1 | 3.2 | 33.4 | 3.4 |
| 1 −3 2 | 3.9360 | 22.57 | 2 | 357.1 | 17.7 | 65.6 | 12.8 |
| 2 −3 0 | 3.8942 | 22.82 | 2 | 457.3 | 28.4 | 92.4 | 24.8 |
| 0 3 −1 | 3.8799 | 22.90 | 2 | 408.7 | 22.5 | 78.1 | 17.6 |
| 2 −3 1 | 3.8684 | 22.97 | 2 | 403.1 | 21.8 | 83.5 | 20.0 |
| 1 −2 3 | 3.8478 | 23.10 | 2 | 240.7 | 7.7 | 54.3 | 8.4 |
| 0 3 −2 | 3.8438 | 23.12 | 2 | 385.5 | 19.7 | 73.0 | 15.1 |
| 1 −1 3 | 3.8429 | 23.13 | 2 | 187.3 | 4.6 | 44.8 | 5.7 |
| 3 0 −1 | 3.6929 | 24.08 | 2 | 315.4 | 12.1 | 75.4 | 14.9 |
| 3 0 −2 | 3.6790 | 24.17 | 2 | 244.1 | 7.2 | 51.8 | 7.0 |
| −2 3 1 | 3.5859 | 24.81 | 2 | 256.4 | 7.5 | 45.0 | 5.0 |
| 0 3 0 | 3.5832 | 24.83 | 2 | 406.9 | 18.9 | 91.0 | 20.5 |
| −1 3 1 | 3.5265 | 25.23 | 2 | 283.2 | 8.8 | 45.8 | 5.0 |
| 2 −3 2 | 3.5264 | 25.23 | 2 | 221.3 | 5.4 | 53.3 | 6.8 |
| 1 −3 3 | 3.4364 | 25.91 | 2 | 192.9 | 3.9 | 26.7 | 1.6 |
| 1 0 3 | 3.4261 | 25.99 | 2 | 245.5 | 6.2 | 52.8 | 6.3 |
| 3 0 0 | 3.4204 | 26.03 | 2 | 267.4 | 7.4 | 49.8 | 5.6 |
| 1 0 −4 | 3.4003 | 26.19 | 2 | 201.3 | 4.1 | 45.4 | 4.6 |
| 3 0 −3 | 3.3874 | 26.29 | 2 | 215.2 | 4.7 | 40.4 | 3.6 |
| 2 0 2 | 3.3694 | 26.43 | 2 | 457.9 | 20.9 | 115.2 | 29.1 |
| 3 −3 0 | 3.3621 | 26.49 | 2 | 686.3 | 46.8 | 149.7 | 48.9 |
| 1 3 −2 | 3.3369 | 26.69 | 2 | 742.0 | 53.8 | 158.6 | 54.1 |
| 1 2 −4 | 3.3286 | 26.76 | 2 | 212.6 | 4.4 | 42.6 | 3.9 |
| 2 0 −4 | 3.3276 | 26.77 | 2 | 606.1 | 35.7 | 146.1 | 45.6 |
| −3 3 1 | 3.2595 | 27.34 | 2 | 447.1 | 18.6 | 82.0 | 13.8 |
| 1 3 −1 | 3.2492 | 27.43 | 2 | 435.1 | 17.5 | 92.0 | 17.3 |
| 3 −3 1 | 3.2357 | 27.54 | 2 | 404.7 | 15.0 | 78.8 | 12.6 |
| 1 3 −3 | 3.2009 | 27.85 | 2 | 263.2 | 6.2 | 45.9 | 4.2 |
| 2 −2 3 | 3.1961 | 27.89 | 2 | 191.6 | 3.3 | 45.8 | 4.2 |
| 0 3 1 | 3.1304 | 28.49 | 2 | 344.7 | 10.1 | 72.5 | 10.0 |
| −2 3 2 | 3.1264 | 28.53 | 2 | 363.0 | 11.2 | 68.9 | 9.0 |
| 2 −3 3 | 3.0612 | 29.15 | 2 | 353.4 | 10.1 | 69.8 | 8.9 |
| 0 3 −4 | 3.0385 | 29.37 | 2 | 370.4 | 10.9 | 74.8 | 10.0 |
| 3 0 1 | 3.0105 | 29.65 | 2 | 193.9 | 2.9 | 50.4 | 4.5 |
| −1 3 2 | 2.9999 | 29.76 | 2 | 885.1 | 60.8 | 207.5 | 75.3 |
| 1 3 0 | 2.9834 | 29.93 | 2 | 295.0 | 6.7 | 55.6 | 5.3 |
| −3 3 2 | 2.9816 | 29.94 | 2 | 225.1 | 3.9 | 39.6 | 2.7 |
| 3 0 −4 | 2.9732 | 30.03 | 2 | 234.1 | 4.2 | 65.3 | 7.3 |
| 1 −4 0 | 2.9531 | 30.24 | 2 | 205.4 | 3.2 | 46.0 | 3.6 |
| −4 1 1 | 2.9496 | 30.28 | 2 | 231.6 | 4.0 | 55.4 | 5.2 |
| 1 −3 4 | 2.9171 | 30.62 | 2 | 863.7 | 54.4 | 198.3 | 65.2 |
| 0 4 −1 | 2.8740 | 31.09 | 2 | 180.3 | 2.3 | 48.3 | 3.8 |
| 4 0 −2 | 2.7948 | 32.00 | 2 | 1140.5 | 86.3 | 256.0 | 100.0 |
| 4 −3 0 | 2.7737 | 32.25 | 2 | 237.8 | 3.7 | 39.3 | 2.3 |
| 2 0 3 | 2.7504 | 32.53 | 2 | 234.7 | 3.5 | 54.5 | 4.4 |
| 4 0 −1 | 2.7355 | 32.71 | 2 | 344.6 | 7.5 | 77.7 | 8.9 |
| 4 0 −3 | 2.7204 | 32.90 | 2 | 249.8 | 3.9 | 51.6 | 3.9 |
| 1 0 4 | 2.7132 | 32.99 | 2 | 616.5 | 23.6 | 120.7 | 21.0 |
| 1 0 −5 | 2.6967 | 33.19 | 2 | 638.6 | 25.0 | 128.7 | 23.6 |
| 0 3 2 | 2.6830 | 33.37 | 2 | 272.0 | 4.5 | 56.7 | 4.5 |
| −2 3 3 | 2.6769 | 33.45 | 2 | 320.7 | 6.2 | 70.3 | 6.9 |
| 2 3 −1 | 2.6536 | 33.75 | 2 | 301.3 | 5.4 | 62.7 | 5.4 |
| 1 3 1 | 2.6474 | 33.83 | 2 | 212.1 | 2.6 | 51.5 | 3.7 |
| 2 −3 4 | 2.6196 | 34.20 | 2 | 246.8 | 3.5 | 47.0 | 3.0 |
| −1 3 3 | 2.5439 | 35.25 | 2 | 360.3 | 7.0 | 71.1 | 6.4 |
| 0 0 5 | 2.5090 | 35.76 | 2 | 272.8 | 3.9 | 63.7 | 5.0 |
| 1 −3 5 | 2.4764 | 36.25 | 2 | 487.8 | 12.0 | 99.2 | 11.9 |
| −4 3 3 | 2.4502 | 36.65 | 2 | 287.9 | 4.1 | 58.5 | 4.1 |
| 4 −3 2 | 2.4316 | 36.94 | 2 | 281.3 | 3.8 | 55.4 | 3.6 |
| 1 3 2 | 2.3204 | 38.78 | 2 | 307.6 | 4.1 | 60.3 | 3.9 |
| −3 3 4 | 2.3103 | 38.95 | 2 | 386.1 | 6.4 | 79.6 | 6.7 |
| 0 3 3 | 2.3032 | 39.08 | 2 | 279.9 | 3.4 | 72.6 | 5.6 |
| −5 3 2 | 2.2951 | 39.22 | 2 | 364.1 | 5.6 | 81.2 | 6.9 |
| 3 3 −2 | 2.2879 | 39.35 | 2 | 253.7 | 2.7 | 62.9 | 4.1 |
| 3 −3 4 | 2.2768 | 39.55 | 2 | 384.5 | 6.2 | 75.7 | 5.9 |
| 1 3 −6 | 2.2517 | 40.01 | 2 | 524.1 | 11.2 | 116.4 | 13.7 |
| 2 3 1 | 2.2233 | 40.54 | 2 | 237.6 | 2.2 | 58.5 | 3.4 |
| 3 0 −6 | 2.2184 | 40.64 | 2 | 373.0 | 5.5 | 80.0 | 6.3 |
| 5 0 −1 | 2.1670 | 41.64 | 2 | 389.1 | 5.6 | 81.9 | 6.3 |
| 5 0 −4 | 2.1530 | 41.93 | 2 | 443.9 | 7.2 | 106.2 | 10.5 |
| 2 −6 2 | 2.0919 | 43.21 | 2 | 1120.2 | 43.0 | 287.8 | 73.2 |
| 0 0 6 | 2.0908 | 43.24 | 2 | 1103.5 | 41.6 | 284.5 | 71.5 |
| 2 −6 1 | 2.0728 | 43.63 | 2 | 321.7 | 3.5 | 89.9 | 7.0 |
| 5 0 0 | 2.0522 | 44.09 | 2 | 326.4 | 3.5 | 78.2 | 5.2 |
| 3 3 0 | 2.0487 | 44.17 | 2 | 926.0 | 27.9 | 248.4 | 52.5 |
| −5 3 4 | 2.0411 | 44.34 | 2 | 956.8 | 29.6 | 259.4 | 56.9 |
| 5 −3 2 | 2.0329 | 44.53 | 2 | 1027.6 | 33.8 | 278.9 | 65.2 |
| −3 3 5 | 2.0251 | 44.71 | 2 | 277.7 | 2.4 | 65.2 | 3.5 |
| 3 3 −6 | 2.0035 | 45.22 | 2 | 954.5 | 28.2 | 259.3 | 54.9 |
| 0 3 4 | 1.9968 | 45.38 | 2 | 440.7 | 6.0 | 104.3 | 8.8 |
| 3 −3 5 | 1.9968 | 45.38 | 2 | 341.1 | 3.6 | 79.7 | 5.2 |
| 2 3 2 | 1.9940 | 45.45 | 2 | 463.3 | 6.6 | 126.4 | 12.9 |
| −2 3 5 | 1.9914 | 45.51 | 2 | 396.9 | 4.8 | 84.3 | 5.7 |
| 3 −6 3 | 1.9878 | 45.60 | 2 | 465.9 | 6.6 | 102.8 | 8.5 |
| −4 3 5 | 1.9822 | 45.74 | 2 | 254.7 | 2.0 | 82.9 | 5.5 |
| 1 −6 4 | 1.9804 | 45.78 | 2 | 458.8 | 6.3 | 101.2 | 8.2 |
| 2 −6 4 | 1.9680 | 46.09 | 2 | 230.9 | 1.6 | 67.1 | 3.6 |
| 3 0 4 | 1.9568 | 46.36 | 2 | 319.0 | 3.0 | 83.2 | 5.4 |
| 2 −3 6 | 1.9542 | 46.43 | 2 | 424.5 | 5.2 | 100.9 | 8.0 |
| 0 3 −7 | 1.9441 | 46.68 | 2 | 386.0 | 4.3 | 81.2 | 5.1 |
| −6 3 3 | 1.9260 | 47.15 | 2 | 598.4 | 10.1 | 145.8 | 16.2 |
| 6 −3 0 | 1.9245 | 47.19 | 2 | 406.1 | 4.6 | 92.1 | 6.4 |
| 4 3 −2 | 1.9239 | 47.20 | 2 | 626.0 | 11.0 | 157.6 | 18.8 |
| −4 2 6 | 1.9176 | 47.37 | 2 | 263.5 | 1.9 | 77.8 | 4.6 |
| 4 3 −5 | 1.9030 | 47.76 | 2 | 436.3 | 5.2 | 105.6 | 8.3 |
| −2 6 1 | 1.8922 | 48.05 | 2 | 408.0 | 4.5 | 78.1 | 4.5 |
| 0 6 −5 | 1.8497 | 49.22 | 2 | 282.2 | 2.0 | 74.6 | 3.9 |
| 3 3 −7 | 1.8399 | 49.50 | 2 | 309.2 | 2.4 | 70.9 | 3.5 |
| 5 −6 1 | 1.8230 | 49.99 | 2 | 261.7 | 1.7 | 77.3 | 4.1 |
| 1 6 −3 | 1.8173 | 50.16 | 2 | 341.2 | 2.8 | 96.5 | 6.4 |
| 1 3 4 | 1.7962 | 50.79 | 2 | 513.8 | 6.3 | 127.8 | 11.0 |
| −5 6 1 | 1.7948 | 50.83 | 2 | 278.7 | 1.8 | 73.8 | 3.6 |
| −4 6 2 | 1.7929 | 50.89 | 2 | 318.2 | 2.4 | 82.4 | 4.5 |
| 0 6 0 | 1.7916 | 50.93 | 2 | 226.1 | 1.2 | 72.5 | 3.5 |
| −3 3 6 | 1.7873 | 51.06 | 2 | 360.5 | 3.0 | 93.1 | 5.8 |
| −4 3 6 | 1.7746 | 51.45 | 2 | 382.7 | 3.4 | 94.0 | 5.8 |
| 3 −3 6 | 1.7639 | 51.79 | 2 | 513.3 | 6.0 | 134.1 | 11.7 |
| 4 −6 4 | 1.7632 | 51.81 | 2 | 269.3 | 1.6 | 83.8 | 4.6 |
| 5 0 2 | 1.7554 | 52.06 | 2 | 504.4 | 5.7 | 128.4 | 10.6 |
| 0 6 −6 | 1.7499 | 52.23 | 2 | 308.9 | 2.1 | 100.5 | 6.5 |
| 1 3 −8 | 1.7482 | 52.29 | 2 | 441.2 | 4.3 | 120.7 | 9.3 |
| 5 0 −7 | 1.7332 | 52.77 | 2 | 440.5 | 4.2 | 104.6 | 6.9 |
| 6 0 0 | 1.7102 | 53.54 | 2 | 291.1 | 1.8 | 80.9 | 4.0 |
| 5 −3 4 | 1.7043 | 53.74 | 2 | 311.8 | 2.0 | 79.8 | 3.9 |
| 5 3 −4 | 1.6971 | 53.99 | 2 | 335.2 | 2.3 | 102.4 | 6.4 |
| 6 0 −6 | 1.6937 | 54.10 | 2 | 272.8 | 1.5 | 74.6 | 3.4 |
| 4 0 4 | 1.6847 | 54.42 | 2 | 678.3 | 9.3 | 181.9 | 19.8 |
| 6 −6 0 | 1.6811 | 54.54 | 2 | 650.4 | 8.5 | 175.2 | 18.3 |
| −1 6 2 | 1.6774 | 54.68 | 2 | 501.0 | 5.0 | 124.1 | 9.2 |
| −3 6 3 | 1.6766 | 54.70 | 2 | 472.9 | 4.5 | 117.1 | 8.2 |
| 2 6 −4 | 1.6685 | 54.99 | 2 | 685.8 | 9.3 | 184.8 | 20.1 |
| 4 0 −8 | 1.6638 | 55.16 | 2 | 567.4 | 6.3 | 151.1 | 13.4 |
| 1 −6 7 | 1.6302 | 56.40 | 2 | 338.1 | 2.1 | 77.9 | 3.4 |
| 2 −6 7 | 1.5850 | 58.15 | 2 | 284.1 | 1.4 | 80.2 | 3.5 |
| −2 6 4 | 1.5000 | 61.80 | 2 | 620.9 | 5.9 | 180.6 | 16.1 |
| 3 6 −6 | 1.4894 | 62.29 | 2 | 390.9 | 2.3 | 109.2 | 5.8 |
| 7 −6 2 | 1.4619 | 63.60 | 2 | 325.8 | 1.5 | 94.0 | 4.2 |
| 2 −6 8 | 1.4585 | 63.76 | 2 | 718.6 | 7.3 | 215.7 | 21.9 |
| 8 0 −4 | 1.3974 | 66.90 | 2 | 628.7 | 5.1 | 198.6 | 17.3 |
| 3 6 0 | 1.3523 | 69.45 | 2 | 433.7 | 2.2 | 129.6 | 7.0 |

### Limits

As a test, six supercells were drawn from the harmonic phonons' own distribution of displacements, with zero-point motion. This is the rms force that the harmonic constants miss in them, as a share of the whole, at the first of 100, 300 and 600 K where it passes 40%. A large share need not shift an element's mean frequency much.

| T (K) | All atoms of F2 | Na | Ca | Cu | Br | Pd | Hg |
| --- | --- | --- | --- | --- | --- | --- | --- |
| 300 | 50% | 43% | 33% | 69% | 48% | 22% | 40% |

Texture, absorption, anomalous scattering and diffuse scattering are left out. The peaks' angles have no error bar, since the learned potential's relaxed structure is too far from DFT's for their lines to be compared. Each ordering is periodic, so lines that come only from its order would be weaker, broader or absent in a disordered sample. Neutrons are strongly absorbed by natural Hg, and that absorption is left out. For these phonons DFT's structure of F2 was relaxed afresh in the learned potential, which changed it by 0.6% in volume and up to 0.98 Å in an atom's place. Only the thermal motion and expansion come from the result, which can differ from the search's structure too. In F2 50% of the rms force at 300 K isn't harmonic, so its values at that temperature and above are rough. No separate long-range electric term is added to the phonons, so the splitting of longitudinal from transverse optical modes is missing at Γ and rough near it.

## Local structure and the atoms' vibrations of polymorph F2

The phonons here are calculated in the learned interatomic potential that was used for the structure search.

Total scattering and X-ray absorption fine structure see distances between atoms, blurred by vibration. Neighbours tend to move together, so the blur is less than their separate motions would give. For two atoms joined by the unit vector d, the mean square relative displacement is σ² = d·U₁·d + d·U₂·d − 2⟨(d·u₁)(d·u₂)⟩, where U is an atom's own mean square displacement and the last term is summed over all the phonons with their phases.

Polymorph F2's values are those of ordering F2-1 (P1, 63 atoms) alone. It stands for 100% of the weight at 300 K, which is its own and that of any other orderings that weren't calculated and are assigned to it. It is periodic, so disorder among the sites isn't included.

### Polymorph F2

The phonons are the learned potential's, from a supercell of 252 atoms and a mesh of 6×6×6 wave vectors. Distances are those of its static structure, with no thermal expansion.

#### Near contacts

Each row is a set of contacts that symmetry makes equal, in the first shell of its two elements. Two elements are listed if their shortest distance is within 1.25 times the larger of their nearest-neighbour distances. A shell ends at the widest gap in their distances that begins within 1.35 times the shortest. σ² is in Å². The last column is the share of the two atoms' separate motion at 300 K that their moving together removes.

| Pair | Length (Å) | In the primitive cell | σ² at 20 K | σ² at 100 K | σ² at 200 K | σ² at 300 K | σ² at 450 K | σ² at 600 K | Correlation |
| --- | --- | --- | --- | --- | --- | --- | --- | --- | --- |
| Na–Cu | 3.393 | 1 | 0.0093 | 0.0188 | 0.0343 | 0.0506 | 0.0752 | 0.0999 | 44% |
| Na–Cu | 3.423 | 1 | 0.0103 | 0.0219 | 0.0404 | 0.0597 | 0.0888 | 0.1181 | 38% |
| Na–Cu | 3.528 | 1 | 0.0082 | 0.0159 | 0.0286 | 0.0420 | 0.0623 | 0.0828 | 35% |
| Na–Cu | 3.697 | 1 | 0.0101 | 0.0213 | 0.0392 | 0.0578 | 0.0861 | 0.1145 | 30% |
| Na–Cu | 3.747 | 1 | 0.0088 | 0.0171 | 0.0309 | 0.0455 | 0.0675 | 0.0897 | 32% |
| Na–Cu | 3.766 | 1 | 0.0095 | 0.0193 | 0.0354 | 0.0521 | 0.0775 | 0.1030 | 28% |
| Na–Br | 2.816 | 1 | 0.0053 | 0.0067 | 0.0104 | 0.0147 | 0.0214 | 0.0283 | 74% |
| Na–Br | 2.827 | 1 | 0.0053 | 0.0069 | 0.0109 | 0.0154 | 0.0225 | 0.0297 | 73% |
| Na–Br | 2.842 | 1 | 0.0055 | 0.0071 | 0.0112 | 0.0160 | 0.0233 | 0.0308 | 74% |
| Na–Br | 2.843 | 1 | 0.0056 | 0.0073 | 0.0116 | 0.0165 | 0.0242 | 0.0319 | 73% |
| Na–Br | 2.849 | 1 | 0.0057 | 0.0075 | 0.0121 | 0.0172 | 0.0252 | 0.0333 | 74% |
| Na–Br | 2.856 | 1 | 0.0056 | 0.0075 | 0.0121 | 0.0172 | 0.0252 | 0.0333 | 66% |
| Na–Br | 2.860 | 1 | 0.0057 | 0.0075 | 0.0120 | 0.0171 | 0.0251 | 0.0331 | 68% |
| Na–Br | 2.869 | 1 | 0.0059 | 0.0081 | 0.0132 | 0.0189 | 0.0277 | 0.0367 | 67% |
| Na–Br | 2.871 | 1 | 0.0061 | 0.0084 | 0.0137 | 0.0197 | 0.0289 | 0.0383 | 73% |
| Na–Br | 2.879 | 1 | 0.0060 | 0.0083 | 0.0135 | 0.0194 | 0.0285 | 0.0377 | 72% |
| Na–Br | 2.881 | 1 | 0.0062 | 0.0084 | 0.0138 | 0.0198 | 0.0291 | 0.0384 | 66% |
| Na–Br | 2.885 | 1 | 0.0068 | 0.0096 | 0.0160 | 0.0231 | 0.0340 | 0.0450 | 78% |
| Na–Br | 2.887 | 1 | 0.0064 | 0.0086 | 0.0141 | 0.0202 | 0.0297 | 0.0393 | 74% |
| Na–Br | 2.888 | 1 | 0.0063 | 0.0085 | 0.0140 | 0.0201 | 0.0295 | 0.0390 | 74% |
| Na–Br | 2.897 | 1 | 0.0064 | 0.0086 | 0.0141 | 0.0203 | 0.0298 | 0.0395 | 63% |
| Na–Br | 2.898 | 1 | 0.0063 | 0.0087 | 0.0144 | 0.0206 | 0.0303 | 0.0401 | 72% |
| Na–Br | 2.900 | 1 | 0.0062 | 0.0089 | 0.0147 | 0.0211 | 0.0310 | 0.0411 | 66% |
| Na–Br | 2.903 | 1 | 0.0061 | 0.0083 | 0.0135 | 0.0194 | 0.0285 | 0.0377 | 68% |
| Na–Br | 2.904 | 1 | 0.0064 | 0.0091 | 0.0152 | 0.0219 | 0.0322 | 0.0426 | 61% |
| Na–Br | 2.905 | 1 | 0.0064 | 0.0091 | 0.0151 | 0.0217 | 0.0320 | 0.0424 | 65% |
| Na–Br | 2.906 | 1 | 0.0068 | 0.0093 | 0.0154 | 0.0222 | 0.0326 | 0.0432 | 70% |
| Na–Br | 2.912 | 1 | 0.0064 | 0.0092 | 0.0153 | 0.0221 | 0.0325 | 0.0430 | 66% |
| Na–Br | 2.912 | 1 | 0.0066 | 0.0092 | 0.0153 | 0.0221 | 0.0325 | 0.0431 | 59% |
| Na–Br | 2.914 | 1 | 0.0066 | 0.0094 | 0.0157 | 0.0226 | 0.0333 | 0.0441 | 59% |
| Na–Br | 2.918 | 1 | 0.0064 | 0.0095 | 0.0160 | 0.0231 | 0.0340 | 0.0451 | 64% |
| Na–Br | 2.921 | 1 | 0.0063 | 0.0089 | 0.0148 | 0.0213 | 0.0313 | 0.0414 | 66% |
| Na–Br | 2.922 | 1 | 0.0068 | 0.0097 | 0.0164 | 0.0237 | 0.0349 | 0.0462 | 56% |
| Na–Br | 2.923 | 1 | 0.0065 | 0.0096 | 0.0162 | 0.0233 | 0.0344 | 0.0456 | 68% |
| Na–Br | 2.926 | 1 | 0.0067 | 0.0095 | 0.0159 | 0.0229 | 0.0338 | 0.0447 | 57% |
| Na–Br | 2.931 | 1 | 0.0064 | 0.0089 | 0.0146 | 0.0211 | 0.0310 | 0.0410 | 64% |
| Na–Br | 2.943 | 1 | 0.0069 | 0.0099 | 0.0166 | 0.0240 | 0.0354 | 0.0470 | 64% |
| Na–Br | 2.948 | 1 | 0.0067 | 0.0097 | 0.0163 | 0.0235 | 0.0347 | 0.0459 | 59% |
| Na–Br | 2.950 | 1 | 0.0071 | 0.0104 | 0.0178 | 0.0257 | 0.0380 | 0.0504 | 62% |
| Na–Br | 2.952 | 1 | 0.0067 | 0.0100 | 0.0169 | 0.0244 | 0.0359 | 0.0476 | 62% |
| Na–Br | 2.952 | 1 | 0.0071 | 0.0103 | 0.0175 | 0.0253 | 0.0373 | 0.0494 | 66% |
| Na–Br | 2.954 | 1 | 0.0068 | 0.0104 | 0.0177 | 0.0256 | 0.0379 | 0.0502 | 59% |
| Na–Br | 2.956 | 1 | 0.0067 | 0.0100 | 0.0170 | 0.0246 | 0.0362 | 0.0480 | 62% |
| Na–Br | 2.958 | 1 | 0.0068 | 0.0096 | 0.0161 | 0.0233 | 0.0343 | 0.0454 | 59% |
| Na–Br | 2.966 | 1 | 0.0073 | 0.0111 | 0.0190 | 0.0276 | 0.0407 | 0.0540 | 50% |
| Na–Br | 2.969 | 1 | 0.0068 | 0.0104 | 0.0178 | 0.0258 | 0.0381 | 0.0505 | 56% |
| Na–Br | 2.973 | 1 | 0.0072 | 0.0109 | 0.0186 | 0.0270 | 0.0399 | 0.0530 | 58% |
| Na–Br | 2.979 | 1 | 0.0074 | 0.0109 | 0.0187 | 0.0272 | 0.0402 | 0.0533 | 58% |
| Na–Br | 2.981 | 1 | 0.0074 | 0.0113 | 0.0194 | 0.0282 | 0.0416 | 0.0552 | 51% |
| Na–Br | 2.984 | 1 | 0.0070 | 0.0110 | 0.0190 | 0.0276 | 0.0407 | 0.0540 | 61% |
| Na–Br | 3.009 | 1 | 0.0076 | 0.0125 | 0.0219 | 0.0320 | 0.0473 | 0.0628 | 48% |
| Na–Br | 3.012 | 1 | 0.0076 | 0.0118 | 0.0205 | 0.0298 | 0.0440 | 0.0584 | 53% |
| Na–Br | 3.014 | 1 | 0.0073 | 0.0114 | 0.0198 | 0.0287 | 0.0425 | 0.0563 | 47% |
| Na–Br | 3.021 | 1 | 0.0077 | 0.0123 | 0.0215 | 0.0313 | 0.0463 | 0.0615 | 52% |
| Na–Br | 3.025 | 1 | 0.0082 | 0.0138 | 0.0245 | 0.0358 | 0.0530 | 0.0704 | 43% |
| Na–Br | 3.025 | 1 | 0.0078 | 0.0128 | 0.0225 | 0.0328 | 0.0486 | 0.0645 | 43% |
| Na–Br | 3.031 | 1 | 0.0080 | 0.0131 | 0.0230 | 0.0335 | 0.0497 | 0.0659 | 42% |
| Na–Br | 3.081 | 1 | 0.0085 | 0.0153 | 0.0274 | 0.0401 | 0.0595 | 0.0791 | 43% |
| Na–Br | 3.124 | 1 | 0.0094 | 0.0178 | 0.0325 | 0.0478 | 0.0711 | 0.0945 | 35% |
| Na–Br | 3.328 | 1 | 0.0133 | 0.0363 | 0.0694 | 0.1031 | 0.1540 | 0.2051 | −4% |
| Ca–Br | 2.841 | 1 | 0.0032 | 0.0040 | 0.0061 | 0.0085 | 0.0123 | 0.0163 | 83% |
| Ca–Br | 2.856 | 1 | 0.0034 | 0.0042 | 0.0065 | 0.0091 | 0.0132 | 0.0174 | 77% |
| Ca–Br | 2.858 | 1 | 0.0035 | 0.0044 | 0.0067 | 0.0095 | 0.0139 | 0.0183 | 77% |
| Ca–Br | 2.872 | 1 | 0.0034 | 0.0042 | 0.0065 | 0.0092 | 0.0134 | 0.0177 | 78% |
| Ca–Br | 2.894 | 1 | 0.0036 | 0.0046 | 0.0072 | 0.0103 | 0.0150 | 0.0198 | 81% |
| Ca–Br | 2.964 | 1 | 0.0040 | 0.0054 | 0.0088 | 0.0126 | 0.0185 | 0.0245 | 72% |
| Cu–Cu | 2.668 | 1 | 0.0055 | 0.0104 | 0.0191 | 0.0281 | 0.0418 | 0.0555 | 63% |
| Cu–Br | 2.369 | 1 | 0.0026 | 0.0032 | 0.0048 | 0.0068 | 0.0099 | 0.0131 | 89% |
| Cu–Br | 2.370 | 1 | 0.0025 | 0.0031 | 0.0047 | 0.0066 | 0.0096 | 0.0126 | 89% |
| Cu–Br | 2.378 | 1 | 0.0026 | 0.0033 | 0.0051 | 0.0071 | 0.0104 | 0.0137 | 89% |
| Cu–Br | 2.379 | 1 | 0.0026 | 0.0034 | 0.0053 | 0.0075 | 0.0110 | 0.0145 | 86% |
| Cu–Br | 2.380 | 1 | 0.0027 | 0.0033 | 0.0051 | 0.0073 | 0.0106 | 0.0140 | 91% |
| Cu–Br | 2.386 | 1 | 0.0027 | 0.0035 | 0.0056 | 0.0079 | 0.0116 | 0.0153 | 87% |
| Cu–Br | 2.391 | 1 | 0.0027 | 0.0034 | 0.0053 | 0.0076 | 0.0110 | 0.0146 | 88% |
| Cu–Br | 2.391 | 1 | 0.0028 | 0.0037 | 0.0058 | 0.0083 | 0.0121 | 0.0160 | 87% |
| Cu–Br | 2.398 | 1 | 0.0027 | 0.0035 | 0.0054 | 0.0077 | 0.0112 | 0.0148 | 87% |
| Cu–Br | 2.408 | 1 | 0.0029 | 0.0039 | 0.0063 | 0.0090 | 0.0132 | 0.0174 | 85% |
| Cu–Br | 2.421 | 1 | 0.0030 | 0.0041 | 0.0066 | 0.0094 | 0.0138 | 0.0183 | 85% |
| Cu–Br | 2.422 | 1 | 0.0031 | 0.0044 | 0.0074 | 0.0106 | 0.0156 | 0.0206 | 87% |
| Cu–Br | 2.440 | 1 | 0.0031 | 0.0042 | 0.0069 | 0.0100 | 0.0146 | 0.0194 | 82% |
| Cu–Br | 2.444 | 1 | 0.0031 | 0.0042 | 0.0068 | 0.0097 | 0.0143 | 0.0189 | 84% |
| Cu–Br | 2.447 | 1 | 0.0032 | 0.0045 | 0.0075 | 0.0108 | 0.0159 | 0.0211 | 82% |
| Cu–Br | 2.448 | 1 | 0.0032 | 0.0046 | 0.0076 | 0.0109 | 0.0161 | 0.0213 | 84% |
| Cu–Br | 2.454 | 1 | 0.0033 | 0.0047 | 0.0078 | 0.0113 | 0.0166 | 0.0220 | 81% |
| Cu–Br | 2.458 | 1 | 0.0035 | 0.0055 | 0.0095 | 0.0138 | 0.0204 | 0.0270 | 79% |
| Cu–Br | 2.459 | 1 | 0.0035 | 0.0054 | 0.0092 | 0.0134 | 0.0198 | 0.0262 | 82% |
| Cu–Br | 2.480 | 1 | 0.0037 | 0.0058 | 0.0101 | 0.0146 | 0.0216 | 0.0287 | 76% |
| Cu–Br | 2.480 | 1 | 0.0037 | 0.0058 | 0.0099 | 0.0144 | 0.0213 | 0.0283 | 79% |
| Cu–Br | 2.486 | 1 | 0.0040 | 0.0069 | 0.0122 | 0.0178 | 0.0264 | 0.0351 | 80% |
| Cu–Br | 2.486 | 1 | 0.0037 | 0.0054 | 0.0093 | 0.0134 | 0.0198 | 0.0263 | 82% |
| Cu–Br | 2.492 | 1 | 0.0038 | 0.0062 | 0.0109 | 0.0159 | 0.0236 | 0.0313 | 76% |
| Cu–Br | 2.501 | 1 | 0.0043 | 0.0075 | 0.0134 | 0.0196 | 0.0291 | 0.0386 | 78% |
| Cu–Br | 2.507 | 1 | 0.0040 | 0.0065 | 0.0113 | 0.0165 | 0.0245 | 0.0325 | 72% |
| Cu–Br | 2.511 | 1 | 0.0042 | 0.0071 | 0.0127 | 0.0185 | 0.0275 | 0.0365 | 78% |
| Cu–Br | 2.521 | 1 | 0.0045 | 0.0084 | 0.0151 | 0.0223 | 0.0331 | 0.0439 | 67% |
| Cu–Br | 2.549 | 1 | 0.0051 | 0.0111 | 0.0205 | 0.0303 | 0.0452 | 0.0601 | 57% |
| Cu–Br | 2.564 | 1 | 0.0054 | 0.0113 | 0.0209 | 0.0309 | 0.0461 | 0.0613 | 63% |
| Cu–Br | 2.599 | 1 | 0.0059 | 0.0135 | 0.0254 | 0.0376 | 0.0561 | 0.0747 | 59% |
| Cu–Br | 2.622 | 1 | 0.0065 | 0.0150 | 0.0284 | 0.0421 | 0.0628 | 0.0836 | 57% |
| Cu–Br | 2.716 | 1 | 0.0081 | 0.0219 | 0.0421 | 0.0627 | 0.0937 | 0.1248 | 41% |
| Cu–Br | 2.802 | 1 | 0.0109 | 0.0340 | 0.0664 | 0.0992 | 0.1484 | 0.1978 | 23% |
| Cu–Br | 2.922 | 1 | 0.0092 | 0.0271 | 0.0525 | 0.0783 | 0.1172 | 0.1561 | 16% |
| Cu–Br | 3.041 | 1 | 0.0139 | 0.0470 | 0.0922 | 0.1379 | 0.2065 | 0.2752 | 8% |
| Cu–Pd | 2.878 | 1 | 0.0043 | 0.0085 | 0.0156 | 0.0230 | 0.0342 | 0.0455 | 59% |
| Cu–Pd | 3.001 | 1 | 0.0056 | 0.0141 | 0.0269 | 0.0399 | 0.0596 | 0.0793 | 44% |
| Pd–Br | 2.441 | 1 | 0.0016 | 0.0018 | 0.0025 | 0.0035 | 0.0049 | 0.0065 | 92% |
| Pd–Br | 2.442 | 1 | 0.0017 | 0.0018 | 0.0026 | 0.0035 | 0.0050 | 0.0066 | 92% |
| Pd–Br | 2.444 | 1 | 0.0017 | 0.0018 | 0.0026 | 0.0035 | 0.0051 | 0.0067 | 93% |
| Pd–Br | 2.447 | 1 | 0.0017 | 0.0019 | 0.0026 | 0.0036 | 0.0052 | 0.0068 | 91% |
| Pd–Br | 2.451 | 1 | 0.0017 | 0.0019 | 0.0027 | 0.0037 | 0.0053 | 0.0069 | 91% |
| Pd–Br | 2.458 | 1 | 0.0017 | 0.0019 | 0.0027 | 0.0037 | 0.0054 | 0.0070 | 90% |
| Pd–Br | 2.460 | 1 | 0.0017 | 0.0020 | 0.0028 | 0.0039 | 0.0056 | 0.0074 | 92% |
| Pd–Br | 2.470 | 1 | 0.0018 | 0.0021 | 0.0030 | 0.0042 | 0.0060 | 0.0079 | 90% |
| Hg–Br | 2.425 | 1 | 0.0013 | 0.0014 | 0.0019 | 0.0026 | 0.0038 | 0.0049 | 94% |
| Hg–Br | 2.446 | 1 | 0.0013 | 0.0015 | 0.0021 | 0.0029 | 0.0041 | 0.0054 | 94% |
| Hg–Br | 2.448 | 1 | 0.0013 | 0.0015 | 0.0021 | 0.0029 | 0.0042 | 0.0055 | 95% |
| Hg–Br | 2.448 | 1 | 0.0013 | 0.0015 | 0.0021 | 0.0029 | 0.0042 | 0.0055 | 95% |
| Hg–Br | 2.528 | 1 | 0.0016 | 0.0020 | 0.0030 | 0.0043 | 0.0062 | 0.0082 | 93% |
| Hg–Br | 2.537 | 1 | 0.0016 | 0.0021 | 0.0033 | 0.0046 | 0.0067 | 0.0089 | 90% |
| Hg–Br | 2.548 | 1 | 0.0017 | 0.0022 | 0.0035 | 0.0050 | 0.0073 | 0.0096 | 92% |
| Hg–Br | 2.551 | 1 | 0.0017 | 0.0022 | 0.0035 | 0.0050 | 0.0074 | 0.0097 | 89% |
| Hg–Br | 2.565 | 1 | 0.0018 | 0.0025 | 0.0040 | 0.0057 | 0.0084 | 0.0111 | 91% |
| Hg–Br | 2.591 | 1 | 0.0019 | 0.0026 | 0.0042 | 0.0061 | 0.0089 | 0.0118 | 89% |
| Hg–Br | 2.593 | 1 | 0.0019 | 0.0026 | 0.0043 | 0.0062 | 0.0091 | 0.0120 | 89% |
| Hg–Br | 2.620 | 1 | 0.0020 | 0.0029 | 0.0049 | 0.0070 | 0.0103 | 0.0136 | 90% |
| Hg–Br | 2.629 | 1 | 0.0021 | 0.0032 | 0.0054 | 0.0078 | 0.0115 | 0.0153 | 88% |
| Hg–Br | 2.657 | 1 | 0.0024 | 0.0043 | 0.0077 | 0.0112 | 0.0167 | 0.0221 | 87% |
| Hg–Br | 2.662 | 1 | 0.0023 | 0.0037 | 0.0065 | 0.0095 | 0.0141 | 0.0187 | 86% |
| Hg–Br | 2.670 | 1 | 0.0023 | 0.0037 | 0.0064 | 0.0093 | 0.0138 | 0.0183 | 87% |
| Hg–Br | 2.757 | 1 | 0.0028 | 0.0055 | 0.0100 | 0.0147 | 0.0219 | 0.0291 | 81% |
| Hg–Br | 2.829 | 1 | 0.0038 | 0.0092 | 0.0174 | 0.0259 | 0.0386 | 0.0514 | 72% |
| Hg–Br | 2.830 | 1 | 0.0034 | 0.0068 | 0.0127 | 0.0187 | 0.0279 | 0.0371 | 75% |
| Hg–Br | 2.904 | 1 | 0.0036 | 0.0082 | 0.0154 | 0.0228 | 0.0341 | 0.0453 | 66% |
| Hg–Br | 2.922 | 1 | 0.0036 | 0.0075 | 0.0140 | 0.0206 | 0.0308 | 0.0409 | 74% |
| Hg–Br | 2.984 | 1 | 0.0038 | 0.0089 | 0.0168 | 0.0248 | 0.0371 | 0.0493 | 65% |
| Hg–Br | 3.044 | 1 | 0.0042 | 0.0100 | 0.0190 | 0.0282 | 0.0421 | 0.0560 | 63% |
| Hg–Br | 3.073 | 1 | 0.0049 | 0.0131 | 0.0251 | 0.0374 | 0.0559 | 0.0744 | 58% |
| Hg–Br | 3.087 | 1 | 0.0049 | 0.0139 | 0.0268 | 0.0400 | 0.0597 | 0.0796 | 55% |

Where a shell is narrow, a measurement sees its thermal σ² and the static variance of its lengths added together. By kind, and split at any gap of over 0.2 Å, these are:

| Pair | Contacts in the primitive cell | Mean length (Å) | Static variance (Å²) | Thermal σ² at 20 K (Å²) | At 300 K | Range of lengths (Å) | Range of σ² at 300 K |
| --- | --- | --- | --- | --- | --- | --- | --- |
| Na–Cu | 6 | 3.592 | 0.0229 | 0.0094 | 0.0513 | 3.393 to 3.766 | 0.0420 to 0.0597 |
| Na–Br from 2.82 Å | 53 | 2.933 | 0.0040 | 0.0067 | 0.0241 | 2.816 to 3.124 | 0.0147 to 0.0478 |
| Na–Br from 3.33 Å | 1 | 3.328 | 0.0000 | 0.0133 | 0.1031 | 3.328 to 3.328 | 0.1031 to 0.1031 |
| Ca–Br | 6 | 2.881 | 0.0016 | 0.0035 | 0.0099 | 2.841 to 2.964 | 0.0085 to 0.0126 |
| Cu–Cu | 1 | 2.668 | 0.0000 | 0.0055 | 0.0281 | 2.668 to 2.668 | 0.0281 to 0.0281 |
| Cu–Br | 36 | 2.503 | 0.0224 | 0.0044 | 0.0236 | 2.369 to 3.041 | 0.0066 to 0.1379 |
| Cu–Pd | 2 | 2.939 | 0.0038 | 0.0050 | 0.0314 | 2.878 to 3.001 | 0.0230 to 0.0399 |
| Pd–Br | 8 | 2.452 | 0.0001 | 0.0017 | 0.0037 | 2.441 to 2.470 | 0.0035 to 0.0042 |
| Hg–Br | 25 | 2.694 | 0.0416 | 0.0025 | 0.0131 | 2.425 to 3.087 | 0.0026 to 0.0400 |

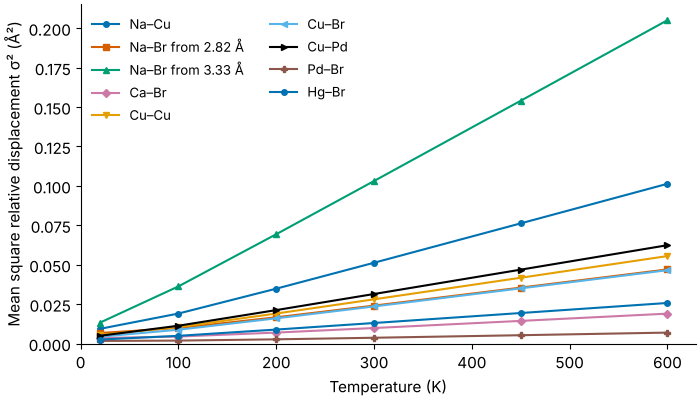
The mean σ² of each kind of near contact in F2. A stiff bond has a small value that rises slowly.

#### Pair distribution

Every pair within 13.5 Å adds a Gaussian of variance σ² at its distance. With ρᵢⱼ(r) the pairs of two elements per Å and per atom, each counted from both of its atoms, ρ the atoms per Å³ and w an element's weight, G(r) = Σ wᵢ·wⱼ·ρᵢⱼ(r)/(⟨w⟩²·r) − 4πr·ρ. Here ρ = 1/27.376. For X-rays w is taken as the atomic number, and for neutrons it is the natural element's scattering length in pymatgen's table. At 300 K, in 1/Å²:

| r (Å) | X-rays | neutrons |
| --- | --- | --- |
| 1.20 | −0.55 | −0.55 |
| 1.30 | −0.60 | −0.60 |
| 1.40 | −0.64 | −0.64 |
| 1.50 | −0.69 | −0.69 |
| 1.60 | −0.73 | −0.73 |
| 1.70 | −0.78 | −0.78 |
| 1.80 | −0.83 | −0.83 |
| 1.90 | −0.87 | −0.87 |
| 2.00 | −0.92 | −0.91 |
| 2.10 | −0.95 | −0.94 |
| 2.20 | −0.88 | −0.84 |
| 2.30 | −0.35 | −0.18 |
| 2.40 | 1.48 | 1.43 |
| 2.50 | 1.91 | 1.65 |
| 2.60 | 0.90 | 0.74 |
| 2.70 | 0.14 | 0.14 |
| 2.80 | −0.07 | 0.08 |
| 2.90 | −0.13 | 0.08 |
| 3.00 | −0.40 | −0.24 |
| 3.10 | −0.74 | −0.66 |
| 3.20 | −0.95 | −0.93 |
| 3.30 | −0.95 | −0.96 |
| 3.40 | −0.76 | −0.79 |
| 3.50 | −0.57 | −0.60 |
| 3.60 | −0.39 | −0.42 |
| 3.70 | −0.06 | −0.08 |
| 3.80 | 0.47 | 0.44 |
| 3.90 | 1.05 | 1.02 |
| 4.00 | 1.48 | 1.45 |
| 4.10 | 1.61 | 1.59 |
| 4.20 | 1.41 | 1.40 |
| 4.30 | 0.99 | 1.02 |
| 4.40 | 0.53 | 0.59 |
| 4.50 | 0.16 | 0.25 |
| 4.60 | −0.08 | 0.02 |
| 4.70 | −0.21 | −0.11 |
| 4.80 | −0.22 | −0.14 |
| 4.90 | −0.26 | −0.21 |
| 5.00 | −0.51 | −0.47 |
| 5.10 | −0.72 | −0.69 |
| 5.20 | −0.85 | −0.82 |
| 5.30 | −0.93 | −0.91 |
| 5.40 | −0.97 | −0.94 |
| 5.50 | −0.94 | −0.90 |
| 5.60 | −0.82 | −0.78 |
| 5.70 | −0.62 | −0.58 |
| 5.80 | −0.38 | −0.34 |
| 5.90 | −0.15 | −0.12 |
| 6.00 | 0.05 | 0.08 |
| 6.10 | 0.21 | 0.23 |
| 6.20 | 0.34 | 0.36 |
| 6.30 | 0.45 | 0.48 |
| 6.40 | 0.54 | 0.59 |
| 6.50 | 0.60 | 0.66 |
| 6.60 | 0.60 | 0.65 |
| 6.70 | 0.55 | 0.58 |
| 6.80 | 0.48 | 0.49 |
| 6.90 | 0.40 | 0.38 |
| 7.00 | 0.30 | 0.24 |
| 7.10 | 0.15 | 0.08 |
| 7.20 | −0.02 | −0.10 |
| 7.30 | −0.21 | −0.29 |
| 7.40 | −0.38 | −0.45 |
| 7.50 | −0.48 | −0.56 |
| 7.60 | −0.52 | −0.60 |
| 7.70 | −0.48 | −0.57 |
| 7.80 | −0.38 | −0.48 |
| 7.90 | −0.25 | −0.34 |
| 8.00 | −0.09 | −0.17 |

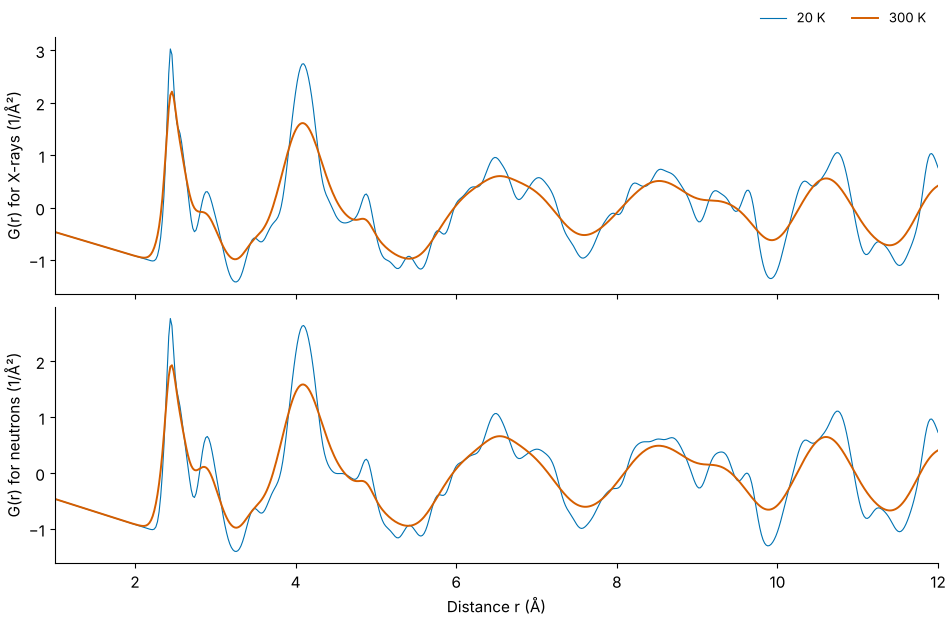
The reduced pair distribution function of F2 at 20 and 300 K, weighted for X-rays and for neutrons. The peaks' widths come from harmonic vibration alone, with no instrument's blur.

#### Kinetic energies and isotopes

An atom's kinetic energy K is half of its share of every mode's energy, and its mean force constant is its mass times its mean square angular frequency. K exceeds the classical 3kT/2 by an amount that, when hot, goes as the force constant over the mass, so among one element's sites the stiffest draws the heavy isotopes most. Modes too soft to count elsewhere are given their classical energy here. For a nominal isotope one unit heavier than the element's mean mass m, whether or not it has one, ln β = (K/kT − 3/2)/(m + 1), to first order in the mass. For the first site below at 300 K that is (40.423/25.852 − 1.5)/(22.99 + 1) = 2.65×10⁻³. Between two phases at equilibrium the difference of their 1000 ln β is the vibrational part of the fractionation, per thousand. In the heaviest elements the nucleus's size matters more.

| Element | Atoms | Nearest neighbour (Å) | K at 20 K (meV) | K at 300 K | K at 600 K | Force constant (N/m) | 1000 ln β at 300 K | At 600 K |
| --- | --- | --- | --- | --- | --- | --- | --- | --- |
| Na | 1 | 2.842 | 13.327 | 40.423 | 78.385 | 30 | 2.65 | 0.67 |
| Na | 1 | 2.843 | 13.154 | 40.360 | 78.353 | 29 | 2.55 | 0.64 |
| Na | 1 | 2.827 | 14.070 | 40.616 | 78.483 | 34 | 2.96 | 0.75 |
| Na | 1 | 2.849 | 13.592 | 40.495 | 78.421 | 32 | 2.77 | 0.70 |
| Na | 1 | 2.856 | 13.696 | 40.493 | 78.421 | 32 | 2.77 | 0.70 |
| Na | 1 | 2.888 | 12.961 | 40.305 | 78.325 | 28 | 2.46 | 0.62 |
| Na | 1 | 2.816 | 13.641 | 40.498 | 78.423 | 32 | 2.77 | 0.70 |
| Na | 1 | 2.898 | 14.120 | 40.578 | 78.463 | 33 | 2.90 | 0.73 |
| Na | 1 | 2.869 | 14.258 | 40.623 | 78.486 | 34 | 2.98 | 0.75 |
| Ca | 1 | 2.841 | 17.040 | 41.497 | 78.933 | 88 | 2.56 | 0.65 |
| Cu | 1 | 2.378 | 8.867 | 39.744 | 78.044 | 49 | 0.58 | 0.15 |
| Cu | 1 | 2.380 | 9.101 | 39.736 | 78.039 | 49 | 0.57 | 0.14 |
| Cu | 1 | 2.391 | 9.201 | 39.712 | 78.026 | 48 | 0.56 | 0.14 |
| Cu | 1 | 2.444 | 8.672 | 39.583 | 77.961 | 41 | 0.48 | 0.12 |
| Cu | 1 | 2.379 | 9.240 | 39.816 | 78.080 | 53 | 0.62 | 0.16 |
| Cu | 1 | 2.370 | 8.963 | 39.760 | 78.052 | 50 | 0.59 | 0.15 |
| Cu | 1 | 2.421 | 8.773 | 39.599 | 77.969 | 42 | 0.49 | 0.12 |
| Cu | 1 | 2.447 | 8.421 | 39.575 | 77.957 | 40 | 0.48 | 0.12 |
| Cu | 1 | 2.369 | 9.218 | 39.755 | 78.049 | 50 | 0.59 | 0.15 |
| Br | 1 | 2.454 | 10.053 | 39.803 | 78.072 | 65 | 0.49 | 0.12 |
| Br | 1 | 2.442 | 10.213 | 39.933 | 78.139 | 74 | 0.55 | 0.14 |
| Br | 1 | 2.451 | 10.436 | 39.988 | 78.167 | 78 | 0.58 | 0.15 |
| Br | 1 | 2.458 | 9.884 | 39.884 | 78.114 | 71 | 0.53 | 0.13 |
| Br | 1 | 2.378 | 10.734 | 39.976 | 78.160 | 77 | 0.57 | 0.14 |
| Br | 1 | 2.551 | 9.317 | 39.706 | 78.023 | 59 | 0.44 | 0.11 |
| Br | 1 | 2.444 | 10.589 | 39.960 | 78.152 | 76 | 0.57 | 0.14 |
| Br | 1 | 2.448 | 9.662 | 39.953 | 78.150 | 76 | 0.56 | 0.14 |
| Br | 1 | 2.501 | 10.137 | 39.860 | 78.101 | 69 | 0.52 | 0.13 |
| Br | 1 | 2.458 | 10.126 | 39.868 | 78.106 | 70 | 0.52 | 0.13 |
| Br | 1 | 2.370 | 10.710 | 39.989 | 78.166 | 78 | 0.58 | 0.15 |
| Br | 1 | 2.446 | 10.107 | 40.013 | 78.181 | 79 | 0.59 | 0.15 |
| Br | 1 | 2.447 | 10.995 | 40.069 | 78.208 | 83 | 0.62 | 0.16 |
| Br | 1 | 2.391 | 9.716 | 39.767 | 78.054 | 63 | 0.47 | 0.12 |
| Br | 1 | 2.425 | 9.949 | 40.047 | 78.199 | 82 | 0.61 | 0.15 |
| Br | 1 | 2.408 | 9.743 | 39.841 | 78.092 | 68 | 0.51 | 0.13 |
| Br | 1 | 2.422 | 11.179 | 40.109 | 78.227 | 85 | 0.64 | 0.16 |
| Br | 1 | 2.369 | 10.628 | 39.939 | 78.141 | 74 | 0.55 | 0.14 |
| Br | 1 | 2.528 | 9.295 | 39.776 | 78.060 | 64 | 0.48 | 0.12 |
| Br | 1 | 2.379 | 9.644 | 39.771 | 78.056 | 64 | 0.47 | 0.12 |
| Br | 1 | 2.391 | 10.684 | 40.042 | 78.194 | 81 | 0.60 | 0.15 |
| Br | 1 | 2.398 | 10.294 | 39.867 | 78.104 | 70 | 0.52 | 0.13 |
| Br | 1 | 2.448 | 9.376 | 39.901 | 78.124 | 72 | 0.54 | 0.14 |
| Br | 1 | 2.480 | 10.172 | 39.828 | 78.085 | 67 | 0.50 | 0.13 |
| Br | 1 | 2.507 | 8.538 | 39.477 | 77.907 | 45 | 0.33 | 0.08 |
| Br | 1 | 2.447 | 9.425 | 39.688 | 78.014 | 58 | 0.44 | 0.11 |
| Br | 1 | 2.564 | 9.808 | 39.720 | 78.030 | 60 | 0.45 | 0.11 |
| Br | 1 | 2.380 | 10.407 | 39.941 | 78.142 | 74 | 0.56 | 0.14 |
| Br | 1 | 2.858 | 7.979 | 39.429 | 77.883 | 42 | 0.31 | 0.08 |
| Br | 1 | 2.593 | 9.588 | 39.716 | 78.028 | 60 | 0.45 | 0.11 |
| Br | 1 | 2.486 | 9.917 | 39.799 | 78.070 | 65 | 0.49 | 0.12 |
| Br | 1 | 2.441 | 10.000 | 39.962 | 78.154 | 76 | 0.57 | 0.14 |
| Br | 1 | 2.856 | 7.961 | 39.433 | 77.885 | 42 | 0.31 | 0.08 |
| Br | 1 | 2.440 | 10.380 | 39.901 | 78.121 | 72 | 0.54 | 0.14 |
| Br | 1 | 2.657 | 9.375 | 39.653 | 77.996 | 56 | 0.42 | 0.11 |
| Br | 1 | 2.459 | 10.777 | 40.044 | 78.195 | 81 | 0.61 | 0.15 |
| Pd | 1 | 2.442 | 14.199 | 41.039 | 78.705 | 195 | 0.81 | 0.21 |
| Pd | 1 | 2.441 | 14.349 | 41.108 | 78.740 | 201 | 0.84 | 0.21 |
| Hg | 1 | 2.537 | 6.415 | 39.344 | 77.842 | 91 | 0.11 | 0.03 |
| Hg | 1 | 2.528 | 6.641 | 39.367 | 77.853 | 95 | 0.11 | 0.03 |
| Hg | 1 | 2.448 | 6.999 | 39.561 | 77.954 | 127 | 0.15 | 0.04 |
| Hg | 1 | 2.425 | 6.966 | 39.591 | 77.970 | 132 | 0.16 | 0.04 |
| Hg | 1 | 2.548 | 6.449 | 39.339 | 77.839 | 90 | 0.11 | 0.03 |
| Hg | 1 | 2.591 | 6.480 | 39.309 | 77.823 | 85 | 0.10 | 0.03 |

### Limits

As a test, six supercells were drawn from the harmonic phonons' own distribution of displacements, with zero-point motion. This is the rms force that the harmonic constants miss in them, as a share of the whole, at the first of 100, 300 and 600 K where it passes 40%. A large share need not shift an element's mean frequency much.

| T (K) | All atoms of F2 | Na | Ca | Cu | Br | Pd | Hg |
| --- | --- | --- | --- | --- | --- | --- | --- |
| 300 | 50% | 43% | 33% | 69% | 48% | 22% | 40% |

The motion is harmonic, so the peaks are symmetric. These values have no error bar of their own. For these phonons DFT's structure of F2 was relaxed afresh in the learned potential, which changed it by 0.6% in volume and up to 0.98 Å in an atom's place. The phonons are those of the result, which can differ from the search's structure too. In F2 50% of the rms force at 300 K isn't harmonic, so its values at that temperature and above are rough. No separate long-range electric term is added to the phonons, so the splitting of longitudinal from transverse optical modes is missing at Γ and rough near it. Neutrons are strongly absorbed by natural Hg, and that absorption is left out.
